# Simulated properties of LiCrGaCuCl6, polymorph S12

The nominal charges in LiCrGaCuCl6 are Li +1, Cr +3, Ga +1, Cu +1 and Cl -1. A structure search gave the polymorphs and their orderings their names. “The learned potential” is the interatomic potential of that search. Our DFT code, like VASP, is a plane-wave DFT code. r²SCAN+EpsX is a hybrid whose share of exact exchange is set by the crystal's calculated ε∞. These logs supplement a report on the compound, whose other calculations supply the inputs that aren't derived here.

S107, an ordered state of polymorph S12, as relaxed in r²SCAN+rVV10 with no U, in fractional coordinates:
P1; a 6.202, b 6.301, c 13.147, α 87.6, β 88.7, γ 60.6
Li 0.643 0.586 0.967
Li 0.984 0.932 0.962
Cr 0.670 0.282 0.736
Cr 0.007 0.621 0.735
Ga 0.229 0.291 0.317
Ga 0.302 0.253 0.137
Cu 0.366 0.957 0.587
Cu 0.887 0.968 0.435
Cl 0.706 0.594 0.631
Cl 0.681 0.935 0.833
Cl 0.304 0.627 0.846
Cl 0.340 0.318 0.634
Cl 0.517 0.974 0.416
Cl 0.313 0.924 0.069
Cl 0.959 0.278 0.851
Cl 0.222 0.625 0.373
Cl 0.869 0.318 0.366
Cl 0.976 0.590 0.066
Cl 0.643 0.252 0.075
Cl 0.001 0.962 0.603
Li has 6 Cl at 2.48–2.86 Å; Cr has 6 Cl at 2.36–2.73 Å; Ga has 3 Cl at 2.23–2.30 Å; Cu has 4 Cl at 2.25–2.43 Å.
By those neighbours, the Li polyhedra share edges with one another and form sheets; the Cr polyhedra share edges with one another and form sheets; no two Ga share an anion; the Cu polyhedra share corners with one another and form chains. All the bonds between cations and anions together form sheets.

A calculation below may use another cell or other axes, or relax the structure again.

## Magnetism of LiCrGaCuCl6, polymorph S12

These runs look for the magnetic ground state. They fix a Hubbard U, try several fillings of the open shells, and go on to compare spin orders where there are any to compare.

Starting structure, polymorph S12, as r²SCAN+rVV10 relaxed it
atoms  volume (Å³ an atom)
20     22.296

Our DFT code, linear response in r²SCAN+U, polymorph S12, in a first state, with U in = Cr 4.0 eV, cell repeated 2×2×1
Crystal: 80 atoms, lattice volume = 1783.701 Å³
Cr (atom 14 and its equivalents): n₀ = 4.5273, χ₀ = -0.1257 eV⁻¹, χ = -0.0931 eV⁻¹, U = 2.784 eV
Cr (atom 15 and its equivalents): n₀ = 4.5270, χ₀ = -0.1259 eV⁻¹, χ = -0.0931 eV⁻¹, U = 2.796 eV

Our DFT code, linear response in r²SCAN+U, polymorph S12, in the lowest state of the search below, with U in = Cr 2.79 eV, cell repeated 2×2×1
Crystal: 80 atoms, lattice volume = 1783.701 Å³
Cr (atom 14 and its equivalents): n₀ = 4.5620, χ₀ = -0.1378 eV⁻¹, χ = -0.0988 eV⁻¹, U = 2.857 eV
Cr (atom 15 and its equivalents): n₀ = 4.5616, χ₀ = -0.1378 eV⁻¹, χ = -0.0988 eV⁻¹, U = 2.866 eV

U by element, polymorph S12. The U used comes from the state before the last search, as the mean over that element's sites, and the last column is how far it moves when recalculated in that search's lowest state
element  U used (eV)  from             change (eV)
Cr       2.79         linear response  0.07

Occupation-matrix control in r²SCAN+U, polymorph S12, Cr with 4 electrons: 9 of 9 starts converged (the shell has 5 high-spin fillings), and the lowest 9 are listed
start                     above lowest (eV an ion)  gap (eV)  moments (μB)
↑ z2 xz yz xy, ↓ none     0.0000                    1.54      Cr +3.46,+3.48
↑ z2 xz x2-y2 xy, ↓ none  0.0000                    1.54      Cr +3.46,+3.48
↑ z2 yz x2-y2 xy, ↓ none  0.0000                    1.54      Cr +3.46,+3.48
↑ xz yz x2-y2 xy, ↓ none  0.6784                    0.73      Cr +3.43,+3.45
↑ xz yz xy, ↓ xz          1.1460                    2.31      Cr +1.73,+1.74
↑ z2 xz yz x2-y2, ↓ none  1.2416                    0.48      Cr +3.41,+3.43
↑ xz yz xy, ↓ xy          1.7802                    1.62      Cr +1.77,+1.78
↑ xz xy, ↓ xz xy          3.7688                    1.46      Cr +0.00,+0.00
↑ yz xy, ↓ yz xy          3.8306                    1.18      Cr +0.00,+0.00

Our DFT code, U-ramping in r²SCAN+U, polymorph S12 (some columns)
ramp step   1: up U = 0.0000 eV  F+E_penalty+E_count = -41046.93248408 eV  (n_scf = 22, accepted)
ramp step   2: up U = 0.2500 eV  F+E_penalty+E_count = -41046.77714311 eV  (n_scf = 11, accepted)
ramp step   3: up U = 0.5000 eV  F+E_penalty+E_count = -41046.62388779 eV  (n_scf = 11, accepted)
ramp step   4: up U = 1.0000 eV  F+E_penalty+E_count = -41046.32331600 eV  (n_scf = 13, accepted)
ramp step   5: up U = 1.5000 eV  F+E_penalty+E_count = -41046.03025492 eV  (n_scf = 13, accepted)
ramp step   6: up U = 2.2500 eV  F+E_penalty+E_count = -41045.60394497 eV  (n_scf = 14, accepted)
ramp step   7: up U = 2.7900 eV  F+E_penalty+E_count = -41045.30641339 eV  (n_scf = 14, accepted)

The routes to the ground state at that U, polymorph S12. Each is named for its start, which the run is free to leave. The fillings tried have the nominal charge's count of electrons, or one within an electron of it. Where none of them beat the state that the search began with, an element's lowest filling is that state's
route                          E (eV)        gap (eV)  moments (μB)
lowest of all                  -41045.30641  1.544     Cr +3.46,+3.48
each element's lowest filling  -41045.30641  1.544     Cr +3.46,+3.48
Our code's search              -41045.30641  1.544     Cr +3.46,+3.48
U-ramping                      -41045.30641  1.544     Cr +3.46,+3.48

Unlike fillings after relaxation of the cell and atoms in r²SCAN+U+D4, polymorph S12. The spin orders are calculated on filling 1
state      atoms  volume (Å³ an atom)  space group  E (eV)        gap (eV)  moments (μB)
filling 1  20     22.697               P1           -41047.09844  1.426     Cr +3.48,+3.51
filling 2  20     22.288               P1           -41044.82495  2.312     Cr +1.74,+1.75

The same in HSE06+D4, polymorph S12
state      E (eV)        gap (eV)  moments (μB)
filling 1  -40968.76084  2.93      Cr +3.46,+3.48
filling 2  -40966.42849  3.0       Cr +1.75,+1.76

The primitive cell to which the supercells and wavevectors below refer, and its spins, polymorph S12
a =   6.2421   0.0087  -0.0062  (Å; length 6.242)
b =   3.1082   5.5249  -0.0065  (Å; length 6.339)
c =   0.3725   0.4326  13.1723  (Å; length 13.185)
element  fractional position   moment (μB)
Cr       0.2776 0.9864 0.2465  +3.48
Cr       0.9398 0.6481 0.2476  +3.51

Collinear spin orders in r²SCAN+U, polymorph S12: the lowest 14 of 48, each against parallel spins in its own supercell (rows of the matrix on the primitive cell)
supercell    spins     above parallel (meV a primitive cell)  gap (eV)
100/010/004  uuuuuudd  0.001                                  1.39
100/010/002  uudd      0.002                                  1.40
100/040/001  uuuudddd  0.701                                  1.42
100/011/003  uuuudd    0.925                                  1.42
201/010/002  uuduuddd  0.975                                  1.45
300/010/001  uuuddu    1.292                                  1.44
100/011/002  uudd      1.382                                  1.45
100/020/001  uudd      1.385                                  1.44
100/011/003  uududd    1.576                                  1.42
110/021/002  uudduddu  1.585                                  1.45
100/040/001  uududdud  1.670                                  1.41
210/020/001  uudduudd  1.720                                  1.45
201/010/002  uuuudddd  1.720                                  1.44
101/011/003  uuuddd    1.786                                  1.45

The order that is called the lowest from here on, polymorph S12
uu in 100/010/001

Heisenberg fit, E = −Σ J s·s′ over pairs of unit spins within 13.5 Å, polymorph S12: 48 orders, rms energy 2.680 meV, rms miss of an order that is left out 0.145 meV
pair   distance (Å)  pairs a cell  J (meV)         error (meV)
Cr–Cr  3.60–3.60     1             0.786           0.029
Cr–Cr  3.65–3.67     2             0.791           0.020
Cr–Cr  6.24–6.24     2             0.065           0.015
Cr–Cr  6.34–6.34     4             -0.007          0.010
Cr–Cr  7.19–7.19     1             not determined
Cr–Cr  7.27–7.27     1             not determined
Cr–Cr  7.39–7.39     1             not determined
Cr–Cr  9.51–9.51     1             not determined
Cr–Cr  9.59–9.59     1             not determined
Cr–Cr  9.65–9.65     1             not determined
Cr–Cr  9.67–9.67     1             not determined
Cr–Cr  9.70–9.71     2             not determined
Cr–Cr  10.86–10.87   4             not determined
Cr–Cr  11.04–11.04   2             not determined
Cr–Cr  12.48–12.48   2             not determined
Cr–Cr  12.68–12.69   4             not determined
Cr–Cr  12.96–12.96   1             not determined
Cr–Cr  13.05–13.07   2             not determined
Cr–Cr  13.15–13.15   1             not determined
Cr–Cr  13.18–13.18   2             not determined
Cr–Cr  13.27–13.29   2             not determined

Our DFT code, HSE06, polymorph S12, the lowest order, run in supercell 100/010/002
Crystal: 40 atoms, lattice volume = 907.882 Å³
Magnetization: 16.0000 μB (190.0000 up, 174.0000 down)
Absolute magnetization: 16.5608 μB (∫|ρ↑−ρ↓|, with the PAW one-centre terms)
E sigma→0 (E₀):  -81929.375593 eV

Our DFT code, HSE06, polymorph S12, a rival (uudd in 100/010/002), run in supercell 100/010/002
Crystal: 40 atoms, lattice volume = 907.882 Å³
Magnetization: 0.0000 μB (182.0000 up, 182.0000 down)
Absolute magnetization: 16.5601 μB (∫|ρ↑−ρ↓|, with the PAW one-centre terms)
E sigma→0 (E₀):  -81929.375594 eV

That rival above the lowest order, polymorph S12. It is the closest among the orders that fit one supercell with the lowest, kept their moments before the hybrid and differ from it in the fitted pairs' alignments. The hybrid's difference is rounded to a hundredth of a meV
functional  meV a primitive cell
r²SCAN+U    0.002
HSE06       -0.000
other orders that lie below that rival in r²SCAN+U and weren't run in HSE06: 1, the nearest within 0.001 meV of the lowest

Classical Monte Carlo on the fitted couplings, without anisotropy, polymorph S12. Those that aren't determined keep the damped fit's own values. The order parameter m is the root of the spins' share in their strongest wavevector, and the other columns are the largest cell's. χ is from the net moment's mean square with nothing subtracted, so in a cell with a net moment it grows with the cell
T (K)  m, 512 spins  m, 1152 spins  m, 4608 spins  C (k_B a spin)  χ (μB/T a spin)  net moment / saturation  wavevector
0.497  0.698         0.647          0.770          1.02            1.51e+04         0.770                    0 0 0
0.659  0.754         0.698          0.516          1.00            3.97e+03         0.455                    0 0 0.125
0.875  0.689         0.630          0.533          1.04            2.22e+03         0.391                    0 0 0.125
1.16   0.668         0.733          0.554          1.04            842              0.263                    0 0 0.25
1.54   0.701         0.617          0.657          1.05            147              0.128                    0 0 0.125
2      0.608         0.597          0.524          1.10            960              0.385                    0 0 0.125
2.53   0.606         0.556          0.471          1.11            681              0.349                    0 0 0.25
3.35   0.589         0.497          0.404          1.41            163              0.201                    0 0 0.375
4.45   0.450         0.384          0.254          1.43            99.1             0.172                    0 0 0.125
5.5    0.307         0.217          0.124          1.28            10.8             0.063                    0 0 0.125
7.3    0.201         0.145          0.082          0.74            2.43             0.035                    0 0 0.25

Peaks in that Monte Carlo, polymorph S12
spins  peak of m's variance (K)  maximum of smoothed C (K)  its height (k_B a spin)
512    0.43                      5                          1.68
1152   0.72                      4.78                       1.64
4608   1.63                      3.86                       1.62
peak of m's variance for 8 sets of couplings drawn from the fit's errors, each cooled through half as many temperatures, 512 spins (K): 0.84, 1.73, 0.48, 3.41, 2.39, 1.57, 1.19, 1.61
their standard deviation (K): 0.92
m at the lowest temperature (0.198 K), from the smallest cell to the largest: 0.752, 0.807, 0.706
the largest cell's strongest wavevector at the 30 temperatures below the peak: 0 0 0 at 16; 0 0 0.125 at 12; 0 0 0.375 at 1; 0 0 0.25 at 1
its highest m there: 0.838
changes of that wavevector where m > 0.7: 0.2–0.24 K, [0.0, 0.0, 0.125] to [0.0, 0.0, 0.0]

The lowest order after its own relaxation in r²SCAN+U+D4, polymorph S12
state         atoms  volume (Å³ an atom)  space group  E (eV)        gap (eV)  moments (μB)
lowest order  20     22.697               P1           -41047.09844  1.426     Cr +3.48,+3.51



Our DFT code, the lowest of the runs with spin–orbit coupling, polymorph S12. Fully relativistic potentials give this energy a zero of its own.
r²SCAN+U gives a shell that isn't half full too little orbital moment, in an f shell by several times, so its orbital and total moments here are unreliable
Magnetization: |M| = 7.9980 μB,  M = (+4.0066, +3.6401, -5.8876) μB
E sigma→0 (E₀):  -41030.747893 eV
--- Hubbard shell moments (per corrected site; Tr N in electrons; μ in μ_B) ---
  shell 0 (Cr): Tr N=4.5419  μ_S=(+1.9493, +1.7709, -2.8645)  μ_L=(-0.0113, -0.0042, +0.0153)  μ=(+1.9379, +1.7667, -2.8491)
  shell 1 (Cr): Tr N=4.5432  μ_S=(+1.9501, +1.7719, -2.8658)  μ_L=(-0.0137, -0.0193, +0.0208)  μ=(+1.9364, +1.7527, -2.8450)

Our DFT code, high-frequency dielectric tensor by linear response in HSE06, polymorph S12, and the hybrid's share of exact exchange
  3.233    0.000    0.004
  0.000    3.198    0.014
  0.004    0.014    3.187
3 / trace = 3 / 9.618 = 0.312
Our DFT code warned that the k-mesh looks too coarse for this response.

On the structure relaxed in r2SCAN+EpsX+D4, polymorph S12 (20 atoms, P1, 22.545 Å³ an atom). The gaps are between the points of a coarse k-mesh, and so are upper limits
method and order              E (eV)        gap (eV)  net moment (μB)  moments (μB)
r2SCAN+EpsX+D4, lowest order  -41037.48681  5.052     8.0              Cr +3.48,+3.50
HSE06+D4, lowest order        -40968.79485  2.975     8.0              Cr +3.44,+3.47

The lowest order's own cell after that relaxation, and its moments over 0.3 μB, polymorph S12
a =   6.2373   0.0039  -0.0017  (Å; length 6.237)
b =   3.1015   5.5061  -0.0023  (Å; length 6.320)
c =   0.3813   0.4357  13.1335  (Å; length 13.146)
element  fractional position   moment (μB)
Cr       0.2764 0.9862 0.2457  +3.48
Cr       0.9385 0.6480 0.2467  +3.50

### Limits

An order is the lowest only among the collinear ones that were tried, and on the one state of the open shells that they started from. Any temperature is for classical spins with fitted couplings. For an open f shell that isn't half filled, those leave out the shell's large anisotropy, and the temperature is no prediction.

## Charges and bonding of LiCrGaCuCl6 in polymorph S12

It is one ordered structure, in space group P1.

Bader's analysis divides space at the surfaces across which the electron density has no gradient, so that each nucleus has a basin. The basins were found in the density of all electrons, rebuilt from the projector-augmented waves, with the weights of Yu and Trinkle in critic2. The smooth valence density was then added up in them, since a grid can't resolve the cusps at the nuclei.

The cell has 20 atoms, and these vectors in Å, which fix the axes x, y and z and all fractional coordinates: a₁ = (6.2010, 0.1068, -0.0566); a₂ = (2.9948, 5.5430, -0.0741); a₃ = (0.4180, 0.5644, 13.1284). The density is that of r²SCAN+rVV10 in VASP at 600 eV, on a 4×4×2 mesh of k-points, and is tabulated on a grid of 108×108×240 points. A Hubbard U − J of 1.3 eV on the d shell of Cr is added, as calculated in VASP for this composition, chosen within the range tried to match half of HSE06's gap, and the structure is kept as it was relaxed, without a U and with the relaxation's own spins. The spins are parallel, as in the relaxation, which need not be the lowest order.

```
       N       E                     dE             d eps       ncg     rms          rms(c)
DAV:   1     0.260355462344E+04    0.26036E+04   -0.77319E+04  9264   0.181E+03
DAV:   2     0.305526786371E+03   -0.22980E+04   -0.22033E+04 12920   0.777E+02
DAV:   3    -0.178301963345E+03   -0.48383E+03   -0.46550E+03 15604   0.364E+02
DAV:   4    -0.224979871789E+03   -0.46678E+02   -0.45267E+02 16112   0.117E+02
DAV:   5    -0.227842452413E+03   -0.28626E+01   -0.27545E+01 16000   0.328E+01
DAV:   6    -0.228159208904E+03   -0.31676E+00   -0.30756E+00 16184   0.873E+00    0.302E+01
DAV:   7    -0.176877121122E+03    0.51282E+02   -0.76405E+01 14368   0.711E+01    0.190E+01
DAV:   8    -0.178283622013E+03   -0.14065E+01   -0.57201E+00 16800   0.191E+01    0.142E+01
DAV:   9    -0.178552842946E+03   -0.26922E+00   -0.20639E+00 16296   0.143E+01    0.686E+00
DAV:  10    -0.178493426580E+03    0.59416E-01   -0.10534E+00 16368   0.908E+00    0.385E+00
DAV:  11    -0.178589395866E+03   -0.95969E-01   -0.29063E-01 15960   0.434E+00    0.233E+00
DAV:  12    -0.178593992126E+03   -0.45963E-02   -0.62782E-02 15392   0.173E+00    0.209E+00
DAV:  13    -0.178582827353E+03    0.11165E-01   -0.34775E-02 14896   0.140E+00    0.145E+00
DAV:  14    -0.178577895146E+03    0.49322E-02   -0.39747E-02 15544   0.131E+00    0.950E-01
DAV:  15    -0.178575354310E+03    0.25408E-02   -0.13432E-02 15824   0.925E-01    0.595E-01
DAV:  16    -0.178574308926E+03    0.10454E-02   -0.84279E-03 16336   0.547E-01    0.343E-01
DAV:  17    -0.178573631695E+03    0.67723E-03   -0.16914E-03 15824   0.506E-01    0.193E-01
DAV:  18    -0.178574131178E+03   -0.49948E-03   -0.17777E-03 13792   0.334E-01    0.200E-01
DAV:  19    -0.178574069576E+03    0.61602E-04   -0.32711E-04 15408   0.138E-01    0.218E-01
DAV:  20    -0.178574004707E+03    0.64869E-04   -0.11589E-04 13888   0.650E-02    0.209E-01
DAV:  21    -0.178574015821E+03   -0.11114E-04   -0.57365E-05 11576   0.386E-02    0.243E-01
DAV:  22    -0.178573897392E+03    0.11843E-03   -0.92496E-05 12520   0.137E-01    0.116E-01
DAV:  23    -0.178573861683E+03    0.35709E-04   -0.88684E-05 12712   0.934E-02    0.696E-02
DAV:  24    -0.178573848140E+03    0.13543E-04   -0.32581E-05  9792   0.349E-02    0.549E-02
DAV:  25    -0.178573831138E+03    0.17001E-04   -0.53981E-06  7152   0.368E-02    0.381E-02
DAV:  26    -0.178573805234E+03    0.25904E-04   -0.86399E-06  7528   0.484E-02    0.387E-02
DAV:  27    -0.178573805261E+03   -0.27001E-07   -0.64861E-06  7152   0.427E-02
   1 F= -.17857381E+03 E0= -.17857381E+03  d E =-.308940E-46  mag=     7.9999
```

This is critic2's table, with the atoms in order of atomic number. Volumes are in bohr³, each of 0.14818 Å³. The last column has the valence electrons in each basin, and the columns cp, ncp and mult, which label the sites, aren't used. Nor are Pop and Lap, the sums of the whole density and its Laplacian, which the cusps spoil.

```
* Integrated atomic properties
# Integrable properties 1 to 4
# Id   cp   ncp   Name  Z   mult     Volume            Pop             Lap          electrons
  1    1    1      Li   3   --   2.50798647E+01  2.08496498E+00  4.06530992E-02  2.08507658E+00
  2    2    2      Li   3   --   2.41651437E+01  2.08874147E+00 -2.04919478E-02  2.08856357E+00
  3    3    3      Cl   17  --   1.74659100E+02  1.74188425E+01 -2.33356622E-01  7.66442053E+00
  4    4    4      Cl   17  --   1.88005653E+02  1.77374492E+01  1.14769202E+00  7.74338091E+00
  5    5    5      Cl   17  --   1.91556717E+02  1.79346021E+01 -1.17210870E+00  7.78587094E+00
  6    6    6      Cl   17  --   1.74180812E+02  1.77257416E+01 -1.50016312E+00  7.66818462E+00
  7    7    7      Cl   17  --   1.90317277E+02  1.82780948E+01 -1.97869677E+00  7.60239162E+00
  8    8    8      Cl   17  --   2.28725926E+02  1.75423296E+01 -7.73505587E-01  7.69594391E+00
  9    9    9      Cl   17  --   1.88781673E+02  1.75602955E+01  5.64912235E-02  7.77518935E+00
  10   10   10     Cl   17  --   2.23612287E+02  1.73140584E+01  9.64840402E-01  7.60117806E+00
  11   11   11     Cl   17  --   2.23182010E+02  1.76142898E+01  3.40249489E+00  7.59128453E+00
  12   12   12     Cl   17  --   2.22394828E+02  1.78509250E+01 -1.94148832E+00  7.70320436E+00
  13   13   13     Cl   17  --   2.26620066E+02  1.76004439E+01  3.94161588E+00  7.69020307E+00
  14   14   14     Cl   17  --   1.67387565E+02  1.82865530E+01  5.62839996E+00  7.69157844E+00
  15   15   15     Cr   24  --   7.60957016E+01  2.18788537E+01  1.31286486E-01  1.26172672E+01
  16   16   16     Cr   24  --   7.61930842E+01  2.27502812E+01  1.89721117E-01  1.26177798E+01
  17   17   17     Cu   29  --   9.85787147E+01  2.79136640E+01 -4.10070372E+00  1.03299430E+01
  18   18   18     Cu   29  --   1.01765097E+02  2.73609626E+01  1.51999568E+00  1.03311444E+01
  19   19   19     Ga   31  --   1.07024763E+02  2.94141257E+01 -3.83476491E+00  1.18555080E+01
  20   20   20     Ga   31  --   1.10535994E+02  2.97364281E+01 -1.46791106E+00  1.18618878E+01
------------------------------------------------------------------------------------------------
  Sum                            3.01886228E+03  3.76091647E+02 -5.68012304E-12  1.66000001E+02
```

critic2 took 13.5 s, reading the grids included, with 16 threads (AMD EPYC).

The basins hold 166.000 of the cell's 166 valence electrons, and fill 447.35 of its 447.35 Å³. An atom's charge is the valence count that the calculation gives it, less the electrons N in its basin. Its radius is that of a sphere of the basin's volume.

The moments are sums of VASP's spin density in soft-edged spheres round the atoms, as large as can be without overlapping (radii Cr 1.07 Å). They miss the spin between the spheres, so they can lie below VASP's projected moments.

| Site | Atoms | Fractional position | Valence | N | Charge (e) | Volume (Å³) | Radius (Å) | Moment in a sphere (μB) |
| --- | --- | --- | --- | --- | --- | --- | --- | --- |
| Li1 | 1 | 0.643 0.586 0.967 | 3 | 2.085 | +0.915 | 3.72 | 0.96 | 0.00 |
| Li2 | 1 | 0.984 0.932 0.962 | 3 | 2.089 | +0.911 | 3.58 | 0.95 | +0.01 |
| Cr1 | 1 | 0.670 0.282 0.736 | 14 | 12.617 | +1.383 | 11.28 | 1.39 | +3.44 |
| Cr2 | 1 | 0.007 0.621 0.735 | 14 | 12.618 | +1.382 | 11.29 | 1.39 | +3.44 |
| Ga1 | 1 | 0.229 0.291 0.317 | 13 | 11.855 | +1.145 | 15.86 | 1.56 | 0.00 |
| Ga2 | 1 | 0.302 0.253 0.137 | 13 | 11.862 | +1.138 | 16.38 | 1.58 | 0.00 |
| Cu1 | 1 | 0.366 0.957 0.587 | 11 | 10.330 | +0.670 | 14.61 | 1.52 | 0.00 |
| Cu2 | 1 | 0.887 0.968 0.435 | 11 | 10.331 | +0.669 | 15.08 | 1.53 | 0.00 |
| Cl1 | 1 | 0.706 0.594 0.631 | 7 | 7.664 | -0.664 | 25.88 | 1.83 | -0.01 |
| Cl2 | 1 | 0.681 0.935 0.833 | 7 | 7.743 | -0.743 | 27.86 | 1.88 | -0.01 |
| Cl3 | 1 | 0.304 0.627 0.846 | 7 | 7.786 | -0.786 | 28.39 | 1.89 | +0.02 |
| Cl4 | 1 | 0.340 0.318 0.634 | 7 | 7.668 | -0.668 | 25.81 | 1.83 | -0.01 |
| Cl5 | 1 | 0.517 0.974 0.416 | 7 | 7.602 | -0.602 | 28.20 | 1.89 | 0.00 |
| Cl6 | 1 | 0.313 0.924 0.069 | 7 | 7.696 | -0.696 | 33.89 | 2.01 | 0.00 |
| Cl7 | 1 | 0.959 0.278 0.851 | 7 | 7.775 | -0.775 | 27.97 | 1.88 | +0.02 |
| Cl8 | 1 | 0.222 0.625 0.373 | 7 | 7.601 | -0.601 | 33.14 | 1.99 | 0.00 |
| Cl9 | 1 | 0.869 0.318 0.366 | 7 | 7.591 | -0.591 | 33.07 | 1.99 | 0.00 |
| Cl10 | 1 | 0.976 0.590 0.066 | 7 | 7.703 | -0.703 | 32.96 | 1.99 | 0.00 |
| Cl11 | 1 | 0.643 0.252 0.075 | 7 | 7.690 | -0.690 | 33.58 | 2.00 | 0.00 |
| Cl12 | 1 | 0.001 0.962 0.603 | 7 | 7.692 | -0.692 | 24.80 | 1.81 | +0.04 |

For an error bar the charges were found again in r²SCAN+U with lighter settings: 500 eV, a 2×2×1 mesh, a grid of 90×90×192 points and no rVV10.

```
* Integrated atomic properties
# Integrable properties 1 to 4
# Id   cp   ncp   Name  Z   mult     Volume            Pop             Lap          electrons
  1    1    1      Li   3   --   2.52873327E+01  2.08459659E+00  1.31897381E-02  2.08539485E+00
  2    2    2      Li   3   --   2.43631206E+01  2.08842665E+00 -2.43941267E-02  2.08909583E+00
  3    3    3      Cl   17  --   1.74763191E+02  1.74097768E+01  9.55000492E-02  7.66544254E+00
  4    4    4      Cl   17  --   1.87982739E+02  1.77428093E+01  2.47340247E-01  7.74412008E+00
  5    5    5      Cl   17  --   1.91465858E+02  1.73300589E+01 -7.01942747E-01  7.78663765E+00
  6    6    6      Cl   17  --   1.74292479E+02  1.72792148E+01  2.20543844E+00  7.66913674E+00
  7    7    7      Cl   17  --   1.90394807E+02  1.75353358E+01 -1.44527315E+00  7.60257004E+00
  8    8    8      Cl   17  --   2.28781510E+02  1.75054598E+01  1.71887450E+00  7.69559806E+00
  9    9    9      Cl   17  --   1.88734875E+02  1.74291990E+01  5.43840371E-01  7.77562883E+00
  10   10   10     Cl   17  --   2.23637605E+02  1.72919561E+01 -5.39641029E+00  7.60154106E+00
  11   11   11     Cl   17  --   2.23253161E+02  1.76152592E+01  6.85536554E-01  7.59147357E+00
  12   12   12     Cl   17  --   2.22378640E+02  1.81812314E+01 -3.74136865E+00  7.70306174E+00
  13   13   13     Cl   17  --   2.26995831E+02  1.71994697E+01  3.90356856E-01  7.69000271E+00
  14   14   14     Cl   17  --   1.67236219E+02  1.76878292E+01 -2.16577461E+01  7.69216495E+00
  15   15   15     Cr   24  --   7.59979688E+01  2.16714145E+01  6.90786071E-03  1.26142007E+01
  16   16   16     Cr   24  --   7.60991067E+01  2.23833037E+01  2.00961642E-02  1.26145934E+01
  17   17   17     Cu   29  --   9.86451949E+01  3.16946304E+01  1.96603865E+01  1.03293768E+01
  18   18   18     Cu   29  --   1.01800369E+02  2.75737084E+01  5.40684026E-01  1.03309534E+01
  19   19   19     Ga   31  --   1.06604847E+02  3.00185640E+01  5.56950124E+00  1.18566768E+01
  20   20   20     Ga   31  --   1.10147422E+02  2.92222950E+01  1.26948257E+00  1.18623296E+01
------------------------------------------------------------------------------------------------
  Sum                            3.01886228E+03  3.76944539E+02 -1.78923543E-12  1.65999999E+02
```

critic2 took 6.2 s, reading the grids included, with 16 threads (AMD EPYC).

Then they were found with those settings in the hybrid HSE06, with no U.

```
       N       E                     dE             d eps       ncg     rms          rms(c)
DAV:   1    -0.106533657698E+03   -0.10653E+03   -0.22671E+00  2796   0.247E+01    0.294E+00
DAV:   2    -0.106587223162E+03   -0.53565E-01   -0.77255E-01  2788   0.939E+00    0.342E+00
DAV:   3    -0.106587905098E+03   -0.68194E-03   -0.10417E-01  2984   0.387E+00    0.333E+00
DAV:   4    -0.106589033595E+03   -0.11285E-02   -0.21733E-02  2752   0.151E+00    0.273E+00
DAV:   5    -0.106588758441E+03    0.27515E-03   -0.34733E-03  1624   0.616E-01    0.211E+00
DAV:   6    -0.106588500370E+03    0.25807E-03   -0.87484E-04  1260   0.421E-01    0.161E+00
DAV:   7    -0.106588388864E+03    0.11151E-03   -0.89468E-04  1236   0.387E-01    0.123E+00
DAV:   8    -0.106588356428E+03    0.32436E-04   -0.69585E-04  1108   0.386E-01    0.955E-01
DAV:   9    -0.106588361413E+03   -0.49852E-05   -0.62100E-04  1072   0.357E-01    0.724E-01
DAV:  10    -0.106588372560E+03   -0.11147E-04   -0.42720E-04   980   0.355E-01    0.550E-01
DAV:  11    -0.106588400096E+03   -0.27536E-04   -0.49799E-04   972   0.323E-01    0.439E-01
DAV:  12    -0.106588423148E+03   -0.23052E-04   -0.33253E-04   956   0.307E-01    0.335E-01
DAV:  13    -0.106588448976E+03   -0.25829E-04   -0.32444E-04   948   0.284E-01    0.267E-01
DAV:  14    -0.106588469459E+03   -0.20483E-04   -0.23531E-04   912   0.266E-01
   1 F= -.10658847E+03 E0= -.10658847E+03  d E =-.240991E-11  mag=     8.0000
```

```
* Integrated atomic properties
# Integrable properties 1 to 4
# Id   cp   ncp   Name  Z   mult     Volume            Pop             Lap          electrons
  1    1    1      Li   3   --   2.56860812E+01  2.09044719E+00  1.09898606E-02  2.09112171E+00
  2    2    2      Li   3   --   2.47164599E+01  2.09430180E+00 -3.23589364E-02  2.09481581E+00
  3    3    3      Cl   17  --   1.74880824E+02  1.74049300E+01 -6.04576586E-01  7.66074947E+00
  4    4    4      Cl   17  --   1.87843143E+02  1.77399865E+01  2.63471803E-01  7.74185056E+00
  5    5    5      Cl   17  --   1.91295730E+02  1.73272672E+01 -7.20912817E-01  7.78391922E+00
  6    6    6      Cl   17  --   1.74362533E+02  1.72746657E+01  4.56392255E+00  7.66460284E+00
  7    7    7      Cl   17  --   1.90870922E+02  1.75319344E+01 -5.37445392E-01  7.59875353E+00
  8    8    8      Cl   17  --   2.28977072E+02  1.75083424E+01  1.68200375E+00  7.69910717E+00
  9    9    9      Cl   17  --   1.88588866E+02  1.74267533E+01  5.28244620E-01  7.77322522E+00
  10   10   10     Cl   17  --   2.24315442E+02  1.72940843E+01 -5.51444038E+00  7.60310585E+00
  11   11   11     Cl   17  --   2.23896035E+02  1.76175201E+01  3.64295548E-01  7.59318390E+00
  12   12   12     Cl   17  --   2.22562539E+02  1.81845074E+01 -3.61629463E+00  7.70680110E+00
  13   13   13     Cl   17  --   2.27170063E+02  1.72022809E+01  9.71693850E-02  7.69339331E+00
  14   14   14     Cl   17  --   1.67321668E+02  1.76790758E+01 -1.82711070E+01  7.68309951E+00
  15   15   15     Cr   24  --   7.62963491E+01  2.16683258E+01 -9.09146096E-03  1.26110083E+01
  16   16   16     Cr   24  --   7.63824627E+01  2.23793464E+01  3.31150755E-02  1.26105597E+01
  17   17   17     Cu   29  --   9.79002143E+01  3.17230696E+01  1.46321242E+01  1.03575237E+01
  18   18   18     Cu   29  --   1.00868773E+02  2.76027497E+01 -7.65453771E-02  1.03594694E+01
  19   19   19     Ga   31  --   1.05470930E+02  2.99901892E+01  5.72743932E+00  1.18287532E+01
  20   20   20     Ga   31  --   1.09456169E+02  2.92045238E+01  1.47999640E+00  1.18449556E+01
------------------------------------------------------------------------------------------------
  Sum                            3.01886228E+03  3.76944301E+02  2.72004641E-12  1.65999999E+02
```

The error bar is the root of the sum of the squares of the two changes in each element's mean. It covers the settings and the choice between these two functionals, and not the choice of how to divide space.

| Element | First run (e) | Lighter settings (e) | HSE06 (e) | ± |
| --- | --- | --- | --- | --- |
| Li | +0.913 | +0.913 | +0.907 | 0.006 |
| Cr | +1.382 | +1.386 | +1.389 | 0.005 |
| Ga | +1.141 | +1.141 | +1.163 | 0.023 |
| Cu | +0.670 | +0.670 | +0.641 | 0.028 |
| Cl | -0.684 | -0.685 | -0.683 | 0.001 |

Hirshfeld's rule divides space otherwise. It shares the density at each point among the atoms in proportion to their free, neutral densities, and usually gives smaller charges. Here it was applied to the smooth valence density of the first run.

```
* Integrated atomic properties
# Integrable properties 1 to 4
# Id   cp   ncp   Name  Z   mult     Volume            Pop             Lap          electrons
  1    1    1      Li   3   --   1.07421377E+02  2.90871439E+00  1.92630881E+00  2.89451773E+00
  2    2    2      Li   3   --   1.03223417E+02  2.92184892E+00  1.93302059E+00  2.90656389E+00
  3    3    3      Cl   17  --   1.42949183E+02  1.68914702E+01 -7.64464390E-01  7.14095558E+00
  4    4    4      Cl   17  --   1.45385933E+02  1.71201507E+01 -1.17899500E+00  7.13470608E+00
  5    5    5      Cl   17  --   1.45599217E+02  1.73170590E+01 -1.21468272E+00  7.17725019E+00
  6    6    6      Cl   17  --   1.41731968E+02  1.71908129E+01 -7.76707392E-01  7.13758017E+00
  7    7    7      Cl   17  --   1.52150150E+02  1.77775027E+01 -6.25117576E-01  7.09954692E+00
  8    8    8      Cl   17  --   1.70503121E+02  1.69666035E+01 -1.10215105E+00  7.12517451E+00
  9    9    9      Cl   17  --   1.45936653E+02  1.69425181E+01 -1.19080330E+00  7.16675984E+00
  10   10   10     Cl   17  --   1.76440131E+02  1.68610892E+01 -6.14852905E-01  7.14673836E+00
  11   11   11     Cl   17  --   1.78105168E+02  1.71599162E+01 -6.03433168E-01  7.13546043E+00
  12   12   12     Cl   17  --   1.66435097E+02  1.72749341E+01 -1.11731237E+00  7.13231059E+00
  13   13   13     Cl   17  --   1.69717701E+02  1.70272721E+01 -1.09570255E+00  7.12165722E+00
  14   14   14     Cl   17  --   1.33471127E+02  1.77520919E+01 -7.10817518E-01  7.15709876E+00
  15   15   15     Cr   24  --   1.39629493E+02  2.29402301E+01  1.80545947E+00  1.36648611E+01
  16   16   16     Cr   24  --   1.39528001E+02  2.38125533E+01  1.80284657E+00  1.36661953E+01
  17   17   17     Cu   29  --   1.33031459E+02  2.84234104E+01  3.79515671E-01  1.08457723E+01
  18   18   18     Cu   29  --   1.45509873E+02  2.78810536E+01  3.97701095E-01  1.08571882E+01
  19   19   19     Ga   31  --   1.90784439E+02  3.03230103E+01  1.42028350E+00  1.27639942E+01
  20   20   20     Ga   31  --   1.91308770E+02  3.05994056E+01  1.32990423E+00  1.27256694E+01
------------------------------------------------------------------------------------------------
  Sum                            3.01886228E+03  3.76091647E+02 -1.50006452E-10  1.66000001E+02
```

critic2 took 23.3 s, reading the grids included, with 16 threads (AMD EPYC).

| Element | Valence | Mean N | Hirshfeld charge (e) | Bader charge (e) |
| --- | --- | --- | --- | --- |
| Li | 3 | 2.901 | +0.099 | +0.913 |
| Cr | 14 | 13.666 | +0.334 | +1.382 |
| Ga | 13 | 12.745 | +0.255 | +1.141 |
| Cu | 11 | 10.852 | +0.148 | +0.670 |
| Cl | 7 | 7.140 | -0.140 | -0.684 |

The nominal charges are oxidation states that were assumed with the composition, and not calculated, so they need not be this structure's. Against them the mean Bader charges are Li +0.91 for +1 (91%), Cr +1.38 for +3 (46%), Ga +1.14 for +1 (114%), Cu +0.67 for +1 (67%) and Cl -0.68 for -1 (68%).

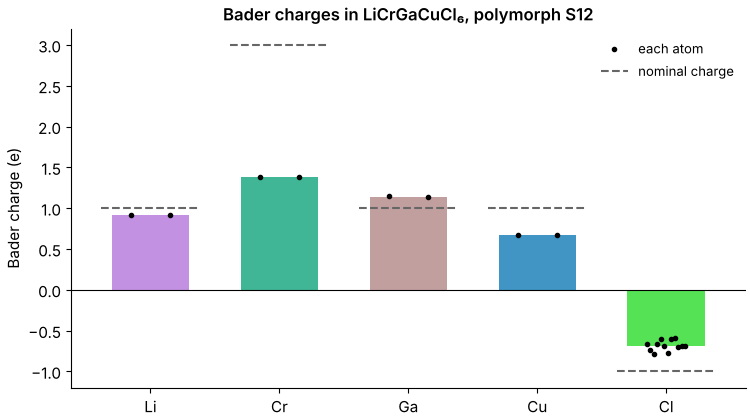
The Bader charge of each atom (dots) and each element's mean (bars), with the assumed nominal charges (dashed).

Neighbours are pairs with no third atom in the sphere that they span, and within 1.2 times either atom's nearest distance, with each distance scaled by the two covalent radii. A contact with under a fifth of the density of the densest one between the same elements is left out, as is one whose line dips twice. Along each pair's straight line the density of all electrons was interpolated, and its least value found. That lies close to the bond critical point of an unbent bond. It is low where closed shells touch, and higher where electrons are shared. Its place divides the distance into two radii.

| Pair | Distance (Å) | In the cell | Least density (e/Å³) | First radius (Å) | Second radius (Å) |
| --- | --- | --- | --- | --- | --- |
| Ga1–Cl9 | 2.232 | 1 | 0.574 | 0.98 | 1.25 |
| Ga1–Cl8 | 2.237 | 1 | 0.565 | 0.98 | 1.25 |
| Ga2–Cl11 | 2.248 | 1 | 0.549 | 0.99 | 1.26 |
| Ga2–Cl6 | 2.259 | 1 | 0.536 | 0.99 | 1.27 |
| Ga2–Cl10 | 2.276 | 1 | 0.517 | 1.00 | 1.27 |
| Ga1–Cl5 | 2.296 | 1 | 0.500 | 1.01 | 1.29 |
| Ga1–Ga2 | 2.397 | 1 | 0.512 | 1.20 | 1.20 |
| Cu1–Cl12 | 2.249 | 1 | 0.502 | 1.03 | 1.21 |
| Cu1–Cl1 | 2.287 | 1 | 0.460 | 1.05 | 1.23 |
| Cu2–Cl5 | 2.296 | 1 | 0.450 | 1.06 | 1.24 |
| Cu2–Cl9 | 2.302 | 1 | 0.444 | 1.06 | 1.24 |
| Cu2–Cl8 | 2.304 | 1 | 0.440 | 1.06 | 1.24 |
| Cu1–Cl4 | 2.310 | 1 | 0.437 | 1.06 | 1.25 |
| Cu2–Cl12 | 2.336 | 1 | 0.415 | 1.07 | 1.26 |
| Cu1–Cl5 | 2.434 | 1 | 0.338 | 1.10 | 1.34 |
| Cr1–Cl7 | 2.365 | 1 | 0.393 | 1.04 | 1.32 |
| Cr1–Cl4 | 2.386 | 1 | 0.371 | 1.05 | 1.34 |
| Cr2–Cl3 | 2.393 | 1 | 0.363 | 1.05 | 1.34 |
| Cr2–Cl1 | 2.410 | 1 | 0.356 | 1.06 | 1.35 |
| Cr2–Cl2 | 2.420 | 1 | 0.350 | 1.06 | 1.36 |
| Cr2–Cl4 | 2.421 | 1 | 0.345 | 1.07 | 1.36 |
| Cr1–Cl1 | 2.451 | 1 | 0.330 | 1.08 | 1.37 |
| Cr1–Cl2 | 2.455 | 1 | 0.323 | 1.08 | 1.37 |
| Cr1–Cl3 | 2.690 | 1 | 0.219 | 1.24 | 1.45 |
| Cr2–Cl12 | 2.691 | 1 | 0.224 | 1.24 | 1.45 |
| Cr1–Cl12 | 2.714 | 1 | 0.213 | 1.25 | 1.47 |
| Cr2–Cl7 | 2.730 | 1 | 0.204 | 1.26 | 1.47 |
| Li1–Cl10 | 2.484 | 1 | 0.090 | 0.84 | 1.64 |
| Li2–Cl6 | 2.490 | 1 | 0.088 | 0.85 | 1.64 |
| Li1–Cl11 | 2.493 | 1 | 0.087 | 0.85 | 1.65 |
| Li1–Cl7 | 2.505 | 1 | 0.090 | 0.83 | 1.68 |
| Li2–Cl7 | 2.511 | 1 | 0.085 | 0.85 | 1.66 |
| Li2–Cl3 | 2.516 | 1 | 0.084 | 0.86 | 1.66 |
| Li1–Cl6 | 2.525 | 1 | 0.080 | 0.86 | 1.67 |
| Li2–Cl10 | 2.529 | 1 | 0.080 | 0.86 | 1.67 |
| Li2–Cl2 | 2.549 | 1 | 0.080 | 0.84 | 1.71 |
| Li1–Cl3 | 2.567 | 1 | 0.070 | 0.87 | 1.69 |
| Li2–Cl11 | 2.583 | 1 | 0.070 | 0.88 | 1.70 |
| Li1–Cl2 | 2.859 | 1 | 0.035 | 0.97 | 1.89 |

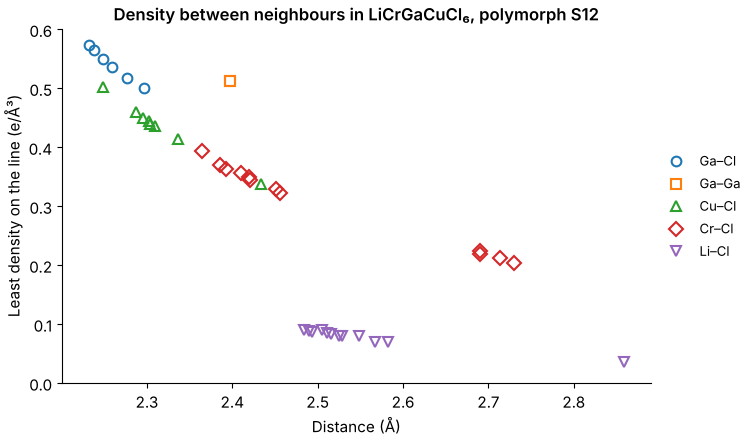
The least electron density on the straight line between each pair of neighbours, against their distance.

This is the density in e/Å³ along the densest contact of each pair of elements, against the share of the way from the first atom to the second.

| Share | Ga–Cl, 2.23 Å | Ga–Ga, 2.40 Å | Cu–Cl, 2.25 Å | Cr–Cl, 2.36 Å | Li–Cl, 2.51 Å |
| --- | --- | --- | --- | --- | --- |
| 0.15 | 34 | 27.5 | 29.9 | 13.1 | 1.79 |
| 0.20 | 12.2 | 8.87 | 12.4 | 7.29 | 0.557 |
| 0.25 | 4.29 | 3 | 4.76 | 3.29 | 0.198 |
| 0.30 | 1.72 | 1.29 | 1.96 | 1.43 | 0.101 |
| 0.35 | 0.887 | 0.765 | 0.956 | 0.684 | 0.0922 |
| 0.40 | 0.623 | 0.591 | 0.598 | 0.433 | 0.118 |
| 0.45 | 0.575 | 0.526 | 0.503 | 0.396 | 0.169 |
| 0.50 | 0.635 | 0.512 | 0.545 | 0.463 | 0.253 |
| 0.55 | 0.775 | 0.529 | 0.685 | 0.605 | 0.386 |
| 0.60 | 0.993 | 0.596 | 0.915 | 0.825 | 0.594 |
| 0.65 | 1.29 | 0.772 | 1.24 | 1.14 | 0.901 |
| 0.70 | 1.65 | 1.3 | 1.63 | 1.53 | 1.32 |
| 0.75 | 2 | 3.01 | 2.01 | 1.94 | 1.79 |
| 0.80 | 2.82 | 8.87 | 2.79 | 2.52 | 2.29 |
| 0.85 | 9.05 | 27.5 | 8.7 | 6.87 | 5.25 |

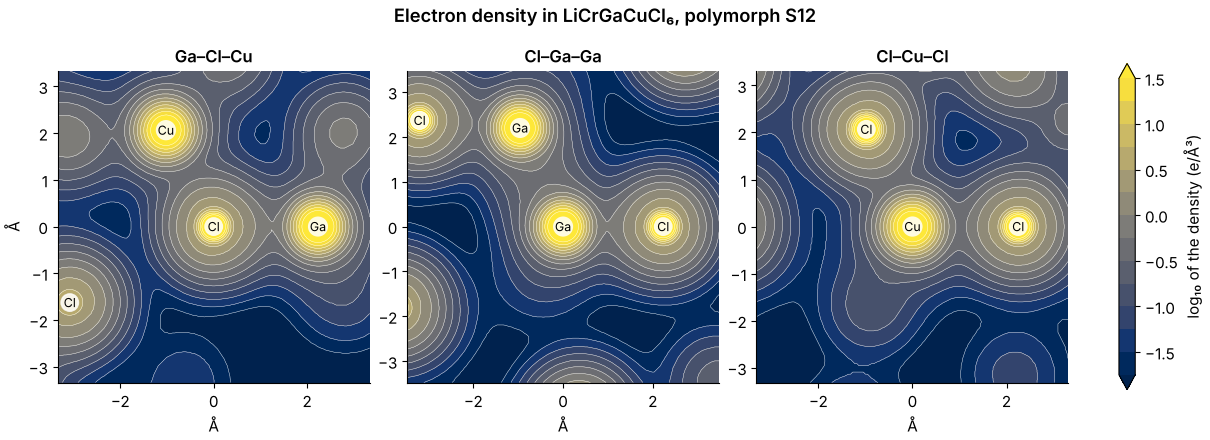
The density of all electrons in planes through Ga–Cl–Cu, Cl–Ga–Ga and Cl–Cu–Cl, with contours a quarter of a decade apart. Atoms within 0.35 Å of a plane are labelled.

The electron localisation function, ELF, is near 1 where electrons pair, 0.5 in a uniform gas, and near 0 between closed shells. It was found from the smooth valence orbitals, as the mean of the two spins', on a grid of 40×40×80 points, so it is only qualitative near a nucleus, and means nothing inside the cores. These are its values along the same lines.

| Share | Ga–Cl | Ga–Ga | Cu–Cl | Cr–Cl | Li–Cl |
| --- | --- | --- | --- | --- | --- |
| 0.25 | 0.10 | 0.16 | 0.10 | 0.59 | 0.09 |
| 0.30 | 0.17 | 0.24 | 0.15 | 0.37 | 0.02 |
| 0.35 | 0.18 | 0.29 | 0.14 | 0.14 | 0.03 |
| 0.40 | 0.20 | 0.44 | 0.12 | 0.07 | 0.23 |
| 0.45 | 0.35 | 0.68 | 0.18 | 0.18 | 0.61 |
| 0.50 | 0.61 | 0.79 | 0.42 | 0.48 | 0.79 |
| 0.55 | 0.77 | 0.68 | 0.67 | 0.75 | 0.85 |
| 0.60 | 0.83 | 0.46 | 0.82 | 0.85 | 0.88 |
| 0.65 | 0.85 | 0.30 | 0.87 | 0.88 | 0.89 |
| 0.70 | 0.83 | 0.24 | 0.87 | 0.87 | 0.89 |
| 0.75 | 0.77 | 0.17 | 0.83 | 0.83 | 0.87 |

| Pair | Mean ELF where the density is least |
| --- | --- |
| Ga–Cl | 0.29 |
| Ga–Ga | 0.79 |
| Cu–Cl | 0.19 |
| Cr–Cl | 0.14 |
| Li–Cl | 0.02 |

Its maxima above 0.6 that lie over 0.45 Å from every nucleus mark bonding pairs, lone pairs, or the closed outer shell of an anion or a cation. One this close to a heavy atom can lie inside its core. In a void with almost no density the function is unreliable. Those over 0.5 Å beyond the nearest atom's covalent radius aren't listed. This is the highest beside each site.

| Nearest site | ELF | Fractional position | Distance (Å) | Next nearest | Its distance (Å) |
| --- | --- | --- | --- | --- | --- |
| Cl5 | 0.92 | 0.550 0.850 0.388 | 0.81 | Cu2 | 2.63 |
| Cl1 | 0.91 | 0.750 0.550 0.575 | 0.80 | Cu1 | 2.51 |
| Cl4 | 0.91 | 0.325 0.400 0.588 | 0.76 | Cr2 | 2.63 |
| Cl9 | 0.91 | 0.800 0.425 0.400 | 0.76 | Ga1 | 2.59 |
| Cl8 | 0.91 | 0.275 0.675 0.325 | 0.82 | Ga1 | 2.58 |
| Cl11 | 0.91 | 0.725 0.225 0.125 | 0.80 | Ga2 | 2.55 |
| Cl10 | 0.91 | 0.900 0.650 0.112 | 0.75 | Ga2 | 2.54 |
| Cl6 | 0.91 | 0.300 0.850 0.112 | 0.75 | Ga2 | 2.58 |
| Cl2 | 0.91 | 0.550 0.950 0.825 | 0.78 | Li1 | 2.73 |
| Cl7 | 0.90 | 0.050 0.150 0.875 | 0.78 | Li2 | 1.94 |
| Cl12 | 0.90 | 0.900 0.075 0.625 | 0.74 | Cr1 | 2.02 |
| Cl3 | 0.90 | 0.325 0.725 0.812 | 0.80 | Cr2 | 2.60 |
| Ga1 | 0.80 | 0.350 0.200 0.238 | 1.26 | Ga2 | 1.35 |
| Ga2 | 0.79 | 0.250 0.225 0.225 | 1.22 | Ga1 | 1.28 |
| Cr2 | 0.79 | 0.100 0.575 0.738 | 0.50 | Cl3 | 2.07 |
| Cr1 | 0.78 | 0.725 0.225 0.762 | 0.49 | Cl7 | 2.04 |

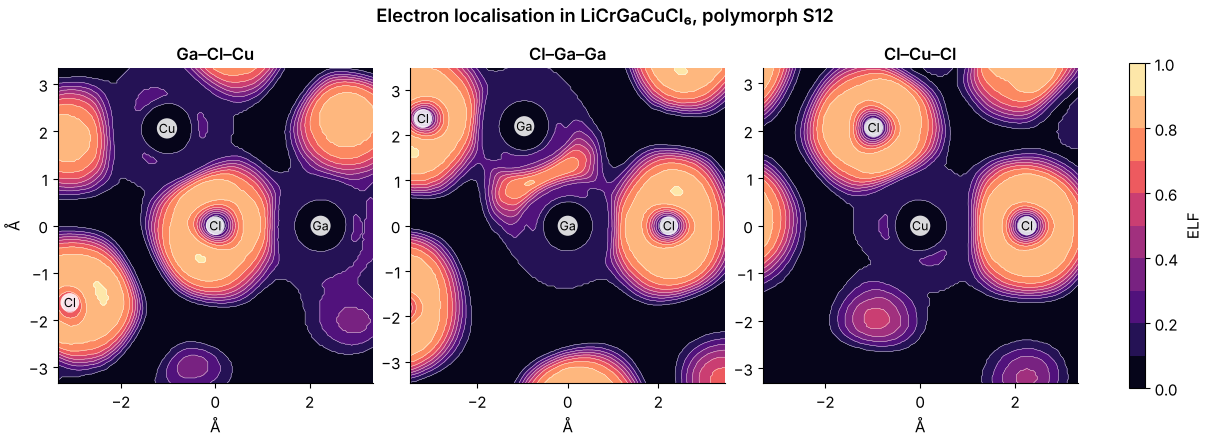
The electron localisation function of the valence electrons in planes through Ga–Cl–Cu, Cl–Ga–Ga and Cl–Cu–Cl. Atoms within 0.35 Å of a plane are labelled, and values inside their cores mean nothing. Any specks or ragged edges where the density is low are numerical noise.

VASP averages an electron's electrostatic energy in the smooth density over a small sphere round each nucleus. Between atoms of one element, a lower energy tends to bind the core electrons more tightly. It isn't a core level, which also feels exchange and correlation, and the true shape of the atom's own shells inside its sphere. So calculated core levels can split by more or less. These are VASP's values in eV, with the atoms in order of atomic number.

```
 average (electrostatic) potential at core
       1 -43.3608       2 -43.1562       3-151.5573       4-151.4083       5-151.0411
       6-151.6446       7-151.7626       8-151.3191       9-151.1423      10-151.1792
      11-151.2523      12-151.2355      13-151.3236      14-151.3323      15 -99.5865
      16 -99.5870      17 -60.3766      18 -60.2155      19-118.7282      20-118.8696
```

| Site | Energy at the core (eV) | Below the element's mean (eV) | Madelung potential of the Bader charges (V) | Of the nominal charges (V) |
| --- | --- | --- | --- | --- |
| Li1 | -43.361 | +0.10 | -8.50 | -9.68 |
| Li2 | -43.156 | -0.10 | -8.58 | -9.47 |
| Cr1 | -99.587 | 0.00 | -11.15 | -12.71 |
| Cr2 | -99.587 | 0.00 | -11.20 | -12.77 |
| Ga1 | -118.728 | -0.07 | -8.08 | -16.24 |
| Ga2 | -118.870 | +0.07 | -7.98 | -15.56 |
| Cu1 | -60.377 | +0.08 | -7.69 | -6.29 |
| Cu2 | -60.215 | -0.08 | -7.83 | -14.62 |
| Cl1 | -151.557 | +0.21 | +6.65 | +19.14 |
| Cl2 | -151.408 | +0.06 | +8.24 | +20.02 |
| Cl3 | -151.041 | -0.31 | +8.44 | +19.07 |
| Cl4 | -151.645 | +0.29 | +6.88 | +19.55 |
| Cl5 | -151.763 | +0.41 | +5.39 | +4.08 |
| Cl6 | -151.319 | -0.03 | +6.93 | +3.68 |
| Cl7 | -151.142 | -0.21 | +8.43 | +18.87 |
| Cl8 | -151.179 | -0.17 | +5.03 | +1.75 |
| Cl9 | -151.252 | -0.10 | +5.05 | +1.57 |
| Cl10 | -151.236 | -0.11 | +7.13 | +4.11 |
| Cl11 | -151.324 | -0.03 | +7.01 | +3.73 |
| Cl12 | -151.332 | -0.02 | +6.67 | +17.09 |

The Madelung potentials are Ewald sums over point charges at the other nuclei. A higher one binds electrons more tightly, but it leaves out the atom's own charge and the shapes of its neighbours, so it need not follow small shifts. Their energy, E = ½ Σ qV, is -3.30 eV per atom with the Bader charges and -7.02 with the nominal ones.

## Thermal expansion and heat capacity of polymorph S12

The phonons here are calculated in the learned interatomic potential that was used for the structure search.

A harmonic crystal doesn't expand. A real one does because its frequencies change with strain, so that straining it can lower the phonons' free energy at the cost of some elastic energy. Two routes are taken. The first expands to first order about the static structure, which gives every direction. The second finds the least of the free energy over several volumes, which also gives the bulk modulus against temperature, but it keeps the static shape of the cell at each volume. Neither includes the change of frequency that the phonons' own amplitudes bring.

### Polymorph S12

The structure (P1, 20 atoms) was taken from DFT and relaxed again in the learned potential, since phonons need a structure at rest in the forces that are used. Its volume went from 22.367 to 22.510 Å³ per atom, a change of 0.6%, and the furthest that an atom moved within the cell was 0.081 Å. The conventional cell is then a = 6.241, b = 6.304 and c = 13.153 Å, with α = 87.5°, β = 88.3° and γ = 60.6°.

The force constants come from moving each of the 20 atoms of the primitive cell by ±0.02 Å along three axes, in a supercell of 1840 atoms whose shortest repeat is 37.1 Å. On a mesh of 12×12×6 wave vectors, which avoids Γ, the frequencies reach 11.43 THz and average 5.25 THz. The lowest is 0.18 THz, so none is imaginary.

The mesh's modes are spread as follows, per atom of the crystal. Each mode is divided among the elements by their shares of its kinetic energy.

| Frequency (THz) | All | Li | Cl | Cr | Cu | Ga |
| --- | --- | --- | --- | --- | --- | --- |
| 0.00 to 0.38 | 0.0017 | 0.0000 | 0.0009 | 0.0002 | 0.0003 | 0.0003 |
| 0.38 to 0.76 | 0.0112 | 0.0002 | 0.0058 | 0.0013 | 0.0020 | 0.0019 |
| 0.76 to 1.14 | 0.0740 | 0.0006 | 0.0232 | 0.0037 | 0.0383 | 0.0081 |
| 1.14 to 1.52 | 0.1652 | 0.0013 | 0.0661 | 0.0073 | 0.0662 | 0.0242 |
| 1.52 to 1.91 | 0.1590 | 0.0016 | 0.0856 | 0.0100 | 0.0433 | 0.0185 |
| 1.91 to 2.29 | 0.1588 | 0.0024 | 0.1017 | 0.0129 | 0.0252 | 0.0166 |
| 2.29 to 2.67 | 0.1572 | 0.0032 | 0.0945 | 0.0175 | 0.0263 | 0.0157 |
| 2.67 to 3.05 | 0.1565 | 0.0047 | 0.0972 | 0.0188 | 0.0207 | 0.0151 |
| 3.05 to 3.43 | 0.1502 | 0.0045 | 0.0913 | 0.0228 | 0.0091 | 0.0226 |
| 3.43 to 3.81 | 0.1025 | 0.0033 | 0.0680 | 0.0152 | 0.0035 | 0.0125 |
| 3.81 to 4.19 | 0.1601 | 0.0084 | 0.1114 | 0.0140 | 0.0047 | 0.0216 |
| 4.19 to 4.57 | 0.1163 | 0.0061 | 0.0801 | 0.0189 | 0.0034 | 0.0079 |
| 4.57 to 4.96 | 0.0907 | 0.0016 | 0.0655 | 0.0178 | 0.0043 | 0.0015 |
| 4.96 to 5.34 | 0.1009 | 0.0017 | 0.0798 | 0.0117 | 0.0065 | 0.0012 |
| 5.34 to 5.72 | 0.1024 | 0.0026 | 0.0803 | 0.0067 | 0.0098 | 0.0030 |
| 5.72 to 6.10 | 0.1219 | 0.0116 | 0.0954 | 0.0073 | 0.0057 | 0.0018 |
| 6.10 to 6.48 | 0.1560 | 0.0238 | 0.1083 | 0.0043 | 0.0130 | 0.0066 |
| 6.48 to 6.86 | 0.0735 | 0.0214 | 0.0436 | 0.0033 | 0.0040 | 0.0012 |
| 6.86 to 7.24 | 0.1024 | 0.0401 | 0.0448 | 0.0023 | 0.0026 | 0.0126 |
| 7.24 to 7.62 | 0.0966 | 0.0281 | 0.0501 | 0.0034 | 0.0057 | 0.0094 |
| 7.62 to 8.01 | 0.1359 | 0.0430 | 0.0813 | 0.0065 | 0.0033 | 0.0018 |
| 8.01 to 8.39 | 0.0721 | 0.0202 | 0.0425 | 0.0067 | 0.0012 | 0.0015 |
| 8.39 to 8.77 | 0.0672 | 0.0166 | 0.0341 | 0.0130 | 0.0003 | 0.0031 |
| 8.77 to 9.15 | 0.0691 | 0.0116 | 0.0393 | 0.0113 | 0.0001 | 0.0068 |
| 9.15 to 9.53 | 0.0902 | 0.0104 | 0.0459 | 0.0233 | 0.0001 | 0.0104 |
| 9.53 to 9.91 | 0.0907 | 0.0120 | 0.0482 | 0.0142 | 0.0001 | 0.0163 |
| 9.91 to 10.29 | 0.0834 | 0.0113 | 0.0426 | 0.0129 | 0.0001 | 0.0166 |
| 10.29 to 10.67 | 0.0648 | 0.0060 | 0.0342 | 0.0118 | 0.0001 | 0.0127 |
| 10.67 to 11.05 | 0.0192 | 0.0007 | 0.0117 | 0.0007 | 0.0000 | 0.0060 |
| 11.05 to 11.44 | 0.0500 | 0.0009 | 0.0266 | 0.0000 | 0.0000 | 0.0224 |

#### Heat capacity and entropy

With x = hν/kT, a mode adds k·x²eˣ/(eˣ − 1)² to the heat capacity, k[x/(eˣ − 1) − ln(1 − e⁻ˣ)] to the entropy, and hν/2 + kT ln(1 − e⁻ˣ) to the free energy. These are averaged over the mesh, and given per atom. The mean square frequency is 35.91 THz², which corresponds to a Debye temperature of (h/k)·√(5⟨ν²⟩/3) = 371 K.

| T (K) | Free energy (meV) | Energy (meV) | Entropy (k) | Cv (k) | Cv (J/(g K)) |
| --- | --- | --- | --- | --- | --- |
| 0 | 32.59 | 32.59 | 0.0000 | 0.0000 | 0.0000 |
| 30 | 32.42 | 33.01 | 0.2303 | 0.4816 | 0.0989 |
| 40 | 32.15 | 33.53 | 0.4026 | 0.7259 | 0.1491 |
| 50 | 31.72 | 34.26 | 0.5895 | 0.9557 | 0.1962 |
| 75 | 29.93 | 36.88 | 1.0752 | 1.4547 | 0.2987 |
| 100 | 27.10 | 40.44 | 1.5489 | 1.8382 | 0.3775 |
| 125 | 23.28 | 44.72 | 1.9908 | 2.1177 | 0.4349 |
| 150 | 18.55 | 49.51 | 2.3956 | 2.3179 | 0.4760 |
| 200 | 6.66 | 60.09 | 3.1004 | 2.5676 | 0.5272 |
| 250 | −8.01 | 71.48 | 3.6896 | 2.7060 | 0.5556 |
| 300 | −25.01 | 83.33 | 4.1909 | 2.7886 | 0.5726 |
| 350 | −44.02 | 95.47 | 4.6250 | 2.8413 | 0.5834 |
| 400 | −64.79 | 107.79 | 5.0068 | 2.8768 | 0.5907 |
| 450 | −87.11 | 120.24 | 5.3472 | 2.9017 | 0.5958 |
| 500 | −110.82 | 132.79 | 5.6539 | 2.9198 | 0.5996 |
| 600 | −161.91 | 158.06 | 6.1886 | 2.9438 | 0.6045 |
| 700 | −217.25 | 183.50 | 6.6435 | 2.9585 | 0.6075 |
| 800 | −276.24 | 209.03 | 7.0393 | 2.9681 | 0.6095 |
| 900 | −338.44 | 234.64 | 7.3893 | 2.9747 | 0.6108 |
| 1000 | −403.49 | 260.30 | 7.7029 | 2.9795 | 0.6118 |

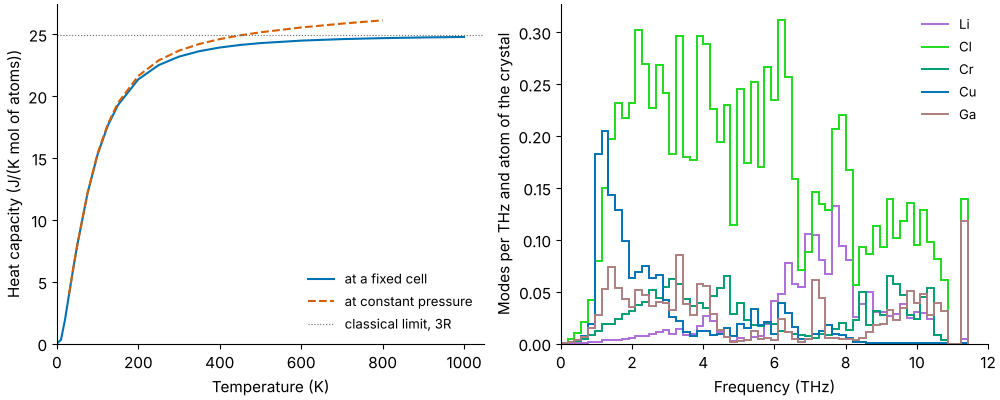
The lattice's heat capacity in S12 (left), and the density of the phonons from which it comes, divided among the elements by their shares of each mode's kinetic energy (right). The curve at constant pressure ends before the strain from warming passes 1.7% in the mean or 3% in one direction.

#### Stiffness

The cell was strained by ±0.6% in each of the six Voigt directions, with shears as engineering strains, and its atoms were relaxed each time. x, y and z are the Cartesian axes in which the conventional cell's unit vectors are a = (1.000, 0.016, −0.006), b = (0.477, 0.879, −0.010), c = (0.035, 0.043, 0.998). Stresses are in GPa, and positive in tension.

| Strain | xx | yy | zz | yz | xz | xy | Energy (meV/atom) | Largest shift (Å) |
| --- | --- | --- | --- | --- | --- | --- | --- | --- |
| +xx | 0.286 | 0.106 | 0.080 | 0.000 | −0.004 | 0.002 | 0.122 | 0.019 |
| −xx | −0.301 | −0.113 | −0.084 | −0.001 | 0.005 | −0.002 | 0.126 | 0.019 |
| +yy | 0.107 | 0.273 | 0.102 | 0.016 | 0.011 | 0.004 | 0.116 | 0.017 |
| −yy | −0.112 | −0.286 | −0.107 | −0.017 | −0.011 | −0.005 | 0.119 | 0.018 |
| +zz | 0.080 | 0.102 | 0.262 | −0.005 | 0.003 | −0.002 | 0.111 | 0.016 |
| −zz | −0.083 | −0.107 | −0.270 | 0.005 | −0.003 | 0.002 | 0.113 | 0.016 |
| +yz | 0.001 | 0.016 | −0.005 | 0.060 | 0.002 | 0.007 | 0.025 | 0.019 |
| −yz | 0.000 | −0.016 | 0.004 | −0.060 | −0.002 | −0.008 | 0.025 | 0.019 |
| +xz | −0.004 | 0.011 | 0.003 | 0.002 | 0.046 | −0.004 | 0.019 | 0.017 |
| −xz | 0.005 | −0.011 | −0.002 | −0.002 | −0.046 | 0.004 | 0.020 | 0.017 |
| +xy | 0.001 | 0.004 | −0.003 | 0.007 | −0.004 | 0.086 | 0.036 | 0.011 |
| −xy | −0.003 | −0.005 | 0.002 | −0.008 | 0.004 | −0.086 | 0.036 | 0.010 |

Each column of the stiffness is the difference between two such stresses over 0.012. So C₁₁ = (0.286 − (−0.301))/0.012 = 48.9 GPa. Making the matrix symmetric and giving it the relaxed structure's symmetry changes no entry by more than 0.1 GPa.

| C (GPa) | xx | yy | zz | yz | xz | xy |
| --- | --- | --- | --- | --- | --- | --- |
| xx | 48.9 | 18.2 | 13.6 | 0.1 | −0.7 | 0.3 |
| yy | 18.2 | 46.5 | 17.4 | 2.7 | 1.9 | 0.7 |
| zz | 13.6 | 17.4 | 44.4 | −0.8 | 0.4 | −0.4 |
| yz | 0.1 | 2.7 | −0.8 | 10.0 | 0.3 | 1.3 |
| xz | −0.7 | 1.9 | 0.4 | 0.3 | 7.7 | −0.7 |
| xy | 0.3 | 0.7 | −0.4 | 1.3 | −0.7 | 14.4 |

Its least eigenvalue is 7.4 GPa, so it resists every strain. Its inverse is the compliance S, and one over the sum of S's upper left nine entries is the static bulk modulus under even pressure, 26.3 GPa.

#### Grüneisen parameters

The force constants were calculated again in each of the twelve strained cells. A mode with eigenvector e and angular frequency ω then has γᵢ = −⟨e|∂D/∂εᵢ|e⟩/(2ω²) = −∂ln ω/∂εᵢ, where D is the dynamical matrix, and its volume parameter is the mean of γ along x, y and z. The optical modes at Γ are these. Modes within 0.005 THz share their mean. No separate long-range electric term is added to the phonons, so the splitting of longitudinal from transverse optical modes is missing at Γ and rough near it.

| Mode | THz | Mostly | γ xx | γ yy | γ zz | γ volume |
| --- | --- | --- | --- | --- | --- | --- |
| 4 | 0.84 | Cl 67% | −3.35 | −1.64 | −0.14 | −1.71 |
| 5 | 1.10 | Cl 52% | −0.50 | −0.45 | 1.02 | 0.03 |
| 6 | 1.19 | Cu 71% | 1.71 | 0.20 | 2.87 | 1.59 |
| 7 | 1.32 | Cl 48% | 0.35 | 1.08 | 2.15 | 1.20 |
| 8 | 1.45 | Cl 44% | 1.45 | 0.93 | 2.26 | 1.55 |
| 9 | 1.75 | Cl 68% | −0.90 | 0.01 | 1.84 | 0.31 |
| 10 | 1.78 | Cu 50% | −0.34 | 0.67 | 1.05 | 0.46 |
| 11 | 2.16 | Cl 74% | 0.54 | 0.43 | 2.61 | 1.19 |
| 12 | 2.21 | Cl 75% | 0.55 | 0.22 | 0.87 | 0.55 |
| 13 | 2.39 | Cl 52% | 0.97 | 1.04 | 1.27 | 1.09 |
| 14 | 2.67 | Cl 58% | 0.85 | 0.77 | 1.07 | 0.89 |
| 15 | 2.82 | Cl 56% | 1.00 | 0.67 | 0.95 | 0.88 |
| 16 | 2.98 | Cl 53% | 0.98 | 1.07 | 0.92 | 0.99 |
| 17 | 3.03 | Cl 42% | 0.81 | 0.92 | 1.03 | 0.92 |
| 18 | 3.09 | Cl 46% | 0.38 | 0.99 | 0.59 | 0.65 |
| 19 | 3.29 | Cl 67% | 0.79 | 0.53 | 1.01 | 0.78 |
| 20 | 3.36 | Cl 59% | 1.90 | 1.41 | 1.02 | 1.44 |
| 21 | 3.44 | Cl 65% | 0.86 | 1.17 | 0.70 | 0.91 |
| 22 | 3.74 | Cl 70% | 0.45 | 0.91 | 0.56 | 0.64 |
| 23 | 3.95 | Cl 81% | 1.83 | 1.14 | 1.12 | 1.36 |
| 24 | 3.97 | Cl 64% | 0.57 | 0.35 | 0.69 | 0.54 |
| 25 | 4.11 | Cl 72% | 0.71 | 0.65 | 0.51 | 0.63 |
| 26 | 4.24 | Cl 69% | 0.56 | 1.06 | 0.28 | 0.63 |
| 27 | 4.36 | Cl 75% | 0.86 | 1.09 | 0.53 | 0.83 |
| 28 | 4.45 | Cl 77% | 0.82 | 0.72 | 0.47 | 0.67 |
| 29 | 4.54 | Cl 66% | 0.28 | 0.84 | 0.36 | 0.50 |
| 30 | 4.59 | Cl 61% | 0.76 | 1.18 | 1.21 | 1.05 |
| 31 | 4.97 | Cl 72% | 1.10 | 1.30 | 0.71 | 1.03 |
| 32 | 5.16 | Cl 70% | 0.60 | 1.24 | 1.04 | 0.96 |
| 33 | 5.38 | Cl 88% | 2.21 | 1.72 | 1.21 | 1.71 |
| 34 | 5.47 | Cl 76% | 1.37 | 1.57 | 1.25 | 1.39 |
| 35 | 5.76 | Cl 83% | 1.44 | 1.43 | 1.16 | 1.34 |
| 36 | 5.91 | Cl 72% | 1.33 | 1.29 | 0.97 | 1.20 |
| 37 | 6.09 | Cl 77% | 1.57 | 1.48 | 1.17 | 1.41 |
| 38 | 6.16 | Cl 68% | 1.79 | 0.91 | 1.59 | 1.43 |
| 39 | 6.29 | Cl 62% | 1.73 | 1.43 | 0.87 | 1.34 |
| 40 | 6.48 | Cl 74% | 1.39 | 1.26 | 1.35 | 1.33 |
| 41 | 6.85 | Li 73% | 2.47 | 1.00 | 1.85 | 1.77 |
| 42 | 6.92 | Cl 74% | 0.93 | 1.54 | 0.80 | 1.09 |
| 43 | 7.18 | Cl 44% | 0.93 | 1.89 | 1.69 | 1.50 |
| 44 | 7.23 | Li 52% | 0.67 | 2.96 | 2.08 | 1.90 |
| 45 | 7.41 | Cl 52% | 1.49 | 1.27 | 1.19 | 1.32 |
| 46 | 7.69 | Cl 69% | 1.63 | 0.87 | 0.91 | 1.13 |
| 47 | 7.72 | Cl 60% | 1.19 | 1.61 | 1.03 | 1.28 |
| 48 | 7.99 | Cl 58% | 1.30 | 0.86 | 1.27 | 1.14 |
| 49 | 8.08 | Cl 64% | 1.11 | 1.56 | 1.00 | 1.22 |
| 50 | 8.32 | Cl 54% | 0.69 | 1.59 | 0.46 | 0.92 |
| 51 | 8.79 | Cl 61% | 0.63 | 1.25 | 0.79 | 0.89 |
| 52 | 8.95 | Cl 55% | 0.74 | 0.90 | 0.51 | 0.72 |
| 53 | 9.19 | Cl 56% | 0.50 | 0.64 | 0.54 | 0.56 |
| 54 | 9.42 | Cl 62% | 0.78 | 0.69 | 0.78 | 0.75 |
| 55 | 9.62 | Cl 45% | 1.06 | 0.58 | 0.57 | 0.74 |
| 56 | 9.65 | Cl 53% | 0.72 | 0.85 | 0.81 | 0.79 |
| 57 | 9.92 | Cl 46% | 0.64 | 0.64 | 0.40 | 0.56 |
| 58 | 10.19 | Cl 68% | 0.79 | 0.43 | 0.50 | 0.57 |
| 59 | 10.37 | Cr 43% | 0.90 | 0.57 | 0.35 | 0.61 |
| 60 | 11.39 | Cl 52% | 0.50 | 0.45 | 0.41 | 0.46 |

Over the whole mesh, with the branches numbered by frequency at each wave vector:

| Branch | Range (THz) | Mean γ | Its standard deviation | Heat capacity at 300 K (k) | Mostly |
| --- | --- | --- | --- | --- | --- |
| 1 | 0.18 to 1.12 | 1.58 | 0.78 | 0.998 | Cu 60% |
| 2 | 0.22 to 1.33 | 0.91 | 0.53 | 0.997 | Cu 42% |
| 3 | 0.36 to 1.39 | 1.17 | 0.64 | 0.997 | Cu 43% |
| 4 | 0.82 to 1.53 | 0.80 | 0.50 | 0.996 | Cl 48% |
| 5 | 0.98 to 1.63 | 1.01 | 0.42 | 0.995 | Cl 46% |
| 6 | 1.20 to 1.73 | 1.07 | 0.33 | 0.995 | Cl 49% |
| 7 | 1.31 to 1.86 | 1.09 | 0.42 | 0.994 | Cl 51% |
| 8 | 1.45 to 2.00 | 1.03 | 0.26 | 0.993 | Cl 54% |
| 9 | 1.59 to 2.09 | 0.97 | 0.24 | 0.992 | Cl 64% |
| 10 | 1.77 to 2.21 | 1.01 | 0.22 | 0.991 | Cl 64% |
| 11 | 2.04 to 2.28 | 1.08 | 0.20 | 0.990 | Cl 64% |
| 12 | 2.20 to 2.39 | 0.85 | 0.20 | 0.989 | Cl 67% |
| 13 | 2.29 to 2.54 | 0.87 | 0.15 | 0.988 | Cl 58% |
| 14 | 2.41 to 2.66 | 0.88 | 0.14 | 0.986 | Cl 59% |
| 15 | 2.53 to 2.82 | 0.90 | 0.17 | 0.985 | Cl 58% |
| 16 | 2.64 to 2.99 | 0.99 | 0.19 | 0.984 | Cl 61% |
| 17 | 2.75 to 3.06 | 1.05 | 0.22 | 0.982 | Cl 65% |
| 18 | 2.85 to 3.19 | 0.98 | 0.17 | 0.981 | Cl 62% |
| 19 | 3.02 to 3.32 | 0.81 | 0.15 | 0.979 | Cl 59% |
| 20 | 3.22 to 3.38 | 0.78 | 0.13 | 0.977 | Cl 62% |
| 21 | 3.32 to 3.56 | 0.89 | 0.12 | 0.976 | Cl 64% |
| 22 | 3.43 to 3.75 | 0.81 | 0.11 | 0.973 | Cl 64% |
| 23 | 3.55 to 3.98 | 0.73 | 0.14 | 0.970 | Cl 70% |
| 24 | 3.71 to 4.05 | 0.74 | 0.21 | 0.968 | Cl 70% |
| 25 | 3.92 to 4.26 | 0.83 | 0.21 | 0.966 | Cl 71% |
| 26 | 3.98 to 4.29 | 0.85 | 0.16 | 0.964 | Cl 67% |
| 27 | 4.06 to 4.38 | 0.74 | 0.10 | 0.962 | Cl 68% |
| 28 | 4.31 to 4.59 | 0.80 | 0.13 | 0.959 | Cl 70% |
| 29 | 4.50 to 4.77 | 0.94 | 0.17 | 0.956 | Cl 72% |
| 30 | 4.59 to 5.00 | 1.00 | 0.29 | 0.952 | Cl 72% |
| 31 | 4.88 to 5.11 | 1.10 | 0.21 | 0.948 | Cl 76% |
| 32 | 5.08 to 5.27 | 1.12 | 0.17 | 0.945 | Cl 80% |
| 33 | 5.28 to 5.53 | 1.47 | 0.21 | 0.940 | Cl 77% |
| 34 | 5.44 to 5.71 | 1.32 | 0.21 | 0.936 | Cl 79% |
| 35 | 5.67 to 5.85 | 1.28 | 0.10 | 0.932 | Cl 80% |
| 36 | 5.82 to 5.98 | 1.21 | 0.10 | 0.929 | Cl 78% |
| 37 | 5.99 to 6.18 | 1.11 | 0.13 | 0.925 | Cl 77% |
| 38 | 6.12 to 6.29 | 1.37 | 0.12 | 0.922 | Cl 72% |
| 39 | 6.20 to 6.44 | 1.31 | 0.28 | 0.919 | Cl 59% |
| 40 | 6.35 to 6.56 | 1.27 | 0.12 | 0.916 | Cl 75% |
| 41 | 6.47 to 6.90 | 1.56 | 0.48 | 0.911 | Cl 59% |
| 42 | 6.72 to 7.16 | 1.83 | 0.66 | 0.903 | Li 52% |
| 43 | 7.00 to 7.24 | 1.63 | 0.59 | 0.898 | Cl 45% |
| 44 | 7.21 to 7.37 | 1.29 | 0.33 | 0.894 | Cl 45% |
| 45 | 7.34 to 7.62 | 1.40 | 0.25 | 0.889 | Cl 59% |
| 46 | 7.58 to 7.80 | 1.38 | 0.22 | 0.883 | Cl 47% |
| 47 | 7.70 to 7.93 | 1.09 | 0.15 | 0.880 | Cl 68% |
| 48 | 7.86 to 8.04 | 1.10 | 0.16 | 0.875 | Cl 62% |
| 49 | 8.04 to 8.23 | 1.17 | 0.25 | 0.870 | Cl 61% |
| 50 | 8.31 to 8.63 | 0.94 | 0.10 | 0.862 | Cl 49% |
| 51 | 8.54 to 8.95 | 0.95 | 0.11 | 0.852 | Cl 53% |
| 52 | 8.85 to 9.17 | 0.72 | 0.06 | 0.844 | Cl 58% |
| 53 | 9.08 to 9.36 | 0.68 | 0.06 | 0.836 | Cl 53% |
| 54 | 9.28 to 9.66 | 0.70 | 0.04 | 0.829 | Cl 47% |
| 55 | 9.47 to 9.85 | 0.64 | 0.04 | 0.822 | Cl 53% |
| 56 | 9.68 to 10.06 | 0.62 | 0.03 | 0.815 | Cl 55% |
| 57 | 9.92 to 10.30 | 0.59 | 0.03 | 0.807 | Cl 50% |
| 58 | 10.20 to 10.42 | 0.54 | 0.02 | 0.801 | Cl 50% |
| 59 | 10.35 to 10.85 | 0.51 | 0.04 | 0.790 | Cl 59% |
| 60 | 11.36 to 11.43 | 0.45 | 0.01 | 0.763 | Cl 53% |

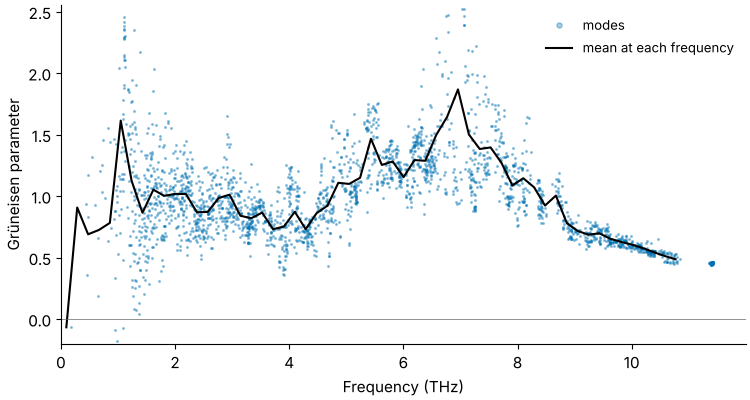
The volume Grüneisen parameters of 2,500 modes of S12 picked at random from the mesh, of which 16 lie outside the plot. A positive one softens as the crystal swells. Modes with a negative one hold 0.2% of the heat capacity at 300 K.

#### Expansion to first order

Warming at a fixed cell builds up a thermal pressure, positive in compression, whose slope with temperature is Σ c·γᵢ/V over the modes, where c is a mode's heat capacity. Letting the cell yield turns that into α = S·Σ c·γ/V. At 300 K, Cv = 2.7886 k per atom and V = 22.510 Å³ per atom, so Cv/V = 1.7104 MPa/K.

| Direction | γ, weighted by heat capacity | Thermal pressure's slope (MPa/K) | α (10⁻⁶/K) |
| --- | --- | --- | --- |
| xx | 0.977 | 1.671 | 18.28 |
| yy | 1.057 | 1.809 | 24.49 |
| zz | 1.009 | 1.725 | 23.56 |
| yz | −0.061 | −0.105 | −14.52 |
| xz | −0.052 | −0.089 | −16.99 |
| xy | −0.021 | −0.035 | −3.09 |

The first three add up to a volume coefficient of 66.3×10⁻⁶/K, and the shears are engineering strains. The tensor's principal values are 9.8, 23.4, 33.2×10⁻⁶/K. Zero-point motion alone swells the static cell by 0.86% in volume. The heat capacity at constant pressure adds T·V·α·C·α, which is 0.0580 k per atom at 300 K.

| T (K) | γ = αBV/Cv | α along a (10⁻⁶/K) | along b | along c | α volume | Volume over the static one (%) | Cp (J/(K mol of atoms)) |
| --- | --- | --- | --- | --- | --- | --- | --- |
| 30 | 1.072 | 1.65 | 3.38 | 5.92 | 12.03 | 0.874 | 4.007 |
| 40 | 1.043 | 3.06 | 5.20 | 7.99 | 17.65 | 0.889 | 6.042 |
| 50 | 1.033 | 4.59 | 7.02 | 9.73 | 23.02 | 0.909 | 7.957 |
| 75 | 1.035 | 8.27 | 11.23 | 13.29 | 35.09 | 0.982 | 12.131 |
| 100 | 1.036 | 11.21 | 14.47 | 15.97 | 44.41 | 1.082 | 15.359 |
| 125 | 1.034 | 13.34 | 16.77 | 17.89 | 51.06 | 1.202 | 17.730 |
| 150 | 1.031 | 14.85 | 18.38 | 19.24 | 55.73 | 1.336 | 19.445 |
| 200 | 1.026 | 16.71 | 20.33 | 20.90 | 61.42 | 1.630 | 21.625 |
| 250 | 1.023 | 17.73 | 21.38 | 21.80 | 64.51 | 1.946 | 22.880 |
| 300 | 1.020 | 18.33 | 22.00 | 22.34 | 66.34 | 2.273 | 23.668 |
| 350 | 1.019 | 18.72 | 22.39 | 22.68 | 67.50 | 2.608 | 24.206 |
| 400 | 1.018 | 18.98 | 22.65 | 22.91 | 68.27 | 2.948 | 24.599 |
| 450 | 1.017 | 19.16 | 22.84 | 23.07 | 68.81 | 3.290 | 24.903 |
| 500 | 1.017 | 19.29 | 22.97 | 23.18 | 69.21 | 3.636 | 25.149 |
| 600 | 1.016 | 19.46 | 23.14 | 23.34 | 69.73 | 4.330 | 25.539 |
| 700 | 1.016 | 19.57 | 23.25 | 23.43 | 70.05 | 5.029 | 25.849 |
| 800 | 1.015 | 19.63 | 23.32 | 23.49 | 70.26 | 5.731 | 26.116 |

Under 30 K the mesh is too coarse for the few modes that count. By 900 K the strain from warming has passed 1.7% in the mean or 3% in one direction, and a theory of first order gives no value.

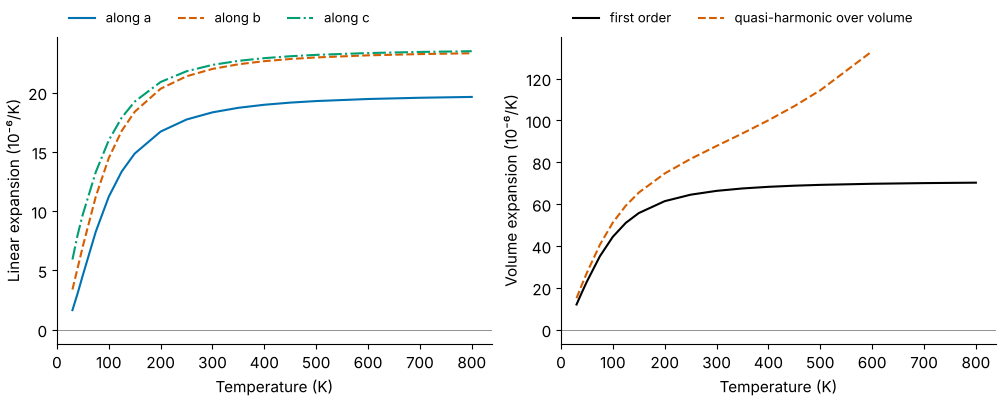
The coefficients of thermal expansion of S12, along the conventional cell's axes to first order (left) and of its volume (right). The first-order curves end before the strain from warming passes 1.7% in the mean or 3% in one direction. The quasi-harmonic curve ends where its least free energy leaves the volumes in the fit, or at 1,000 K.

#### The quasi-harmonic approximation over volume

At each of these volumes the cell's shape and the atoms were relaxed in the static potential, and the phonons were calculated again. Energies are in meV per atom, the static one being measured from the static minimum.

| Change (%) | Volume (Å³/atom) | Static energy | Static pressure (GPa) | Lowest mode (THz) | Mean (THz) | Phonons' free energy at 0 K | 300 K | 600 K | 900 K | In the fit |
| --- | --- | --- | --- | --- | --- | --- | --- | --- | --- | --- |
| −3.5 | 21.723 | 2.44 | 1.031 | 0.19 | 5.441 | 33.75 | −22.09 | −156.37 | −330.20 | yes |
| −2.0 | 22.060 | 0.77 | 0.561 | 0.19 | 5.359 | 33.25 | −23.33 | −158.71 | −333.69 | yes |
| −1.0 | 22.285 | 0.19 | 0.272 | 0.19 | 5.305 | 32.91 | −24.17 | −160.32 | −336.07 | yes |
| 0.0 | 22.510 | 0.00 | 0.000 | 0.19 | 5.254 | 32.59 | −25.01 | −161.91 | −338.44 | yes |
| 1.0 | 22.735 | 0.18 | −0.255 | 0.18 | 5.203 | 32.28 | −25.86 | −163.53 | −340.84 | yes |
| 2.0 | 22.961 | 0.71 | −0.492 | 0.18 | 5.153 | 31.97 | −26.72 | −165.17 | −343.29 | yes |
| 3.5 | 23.298 | 2.10 | −0.819 | 0.18 | 5.083 | 31.53 | −27.99 | −167.62 | −346.93 | yes |
| 5.0 | 23.636 | 4.14 | −1.111 | 0.18 | 5.014 | 31.11 | −29.34 | −170.22 | −350.80 | yes |
| 7.0 | 24.086 | 7.74 | −1.442 | 0.16 | 4.935 | 30.61 | −31.29 | −174.02 | −356.48 | yes |
| 9.5 | 24.649 | 12.55 | −1.536 | 0.14 | 4.933 | 30.60 | −31.82 | −175.11 | −358.11 | no |

Modes that are imaginary or under 0.1 THz are left out of the sums, and take their entropy with them. So the fit uses the longest run of volumes round the static one in which a real lowest mode keeps a third of its frequency, the share that is left out changes by under 0.05%, the cell relaxed, and the results lie on smooth curves.

The static energy is fitted by a third-order Birch–Murnaghan curve, which gives the calculated pressures within 0.02 GPa, and the phonons' free energy by a parabola, which misses it at 300 K by at most 0.053 meV per atom. Their sum F is least at the equilibrium volume. There B = V·∂²F/∂V², α = (∂s/∂V)/B with s the entropy, and Cp = Cv + T·V·B·α².

| T (K) | Volume (Å³/atom) | B (GPa) | α volume (10⁻⁶/K) | The same to first order | Cp (J/(K mol of atoms)) |
| --- | --- | --- | --- | --- | --- |
| 0 | 22.7034 | 25.7 | 0.0 | 0.0 | 0.000 |
| 50 | 22.7170 | 25.3 | 27.2 | 23.0 | 8.046 |
| 75 | 22.7365 | 25.0 | 40.6 | 35.1 | 12.255 |
| 100 | 22.7625 | 24.7 | 51.2 | 44.4 | 15.499 |
| 125 | 22.7938 | 24.3 | 59.3 | 51.1 | 17.878 |
| 150 | 22.8299 | 23.9 | 65.5 | 55.7 | 19.600 |
| 200 | 22.9102 | 23.1 | 74.7 | 61.4 | 21.803 |
| 250 | 23.0000 | 22.3 | 81.6 | 64.5 | 23.098 |
| 300 | 23.0975 | 21.4 | 87.8 | 66.3 | 23.949 |
| 350 | 23.2027 | 20.5 | 93.8 | 67.5 | 24.575 |
| 400 | 23.3156 | 19.6 | 100.1 | 68.3 | 25.084 |
| 450 | 23.4361 | 18.7 | 106.8 | 68.8 | 25.538 |
| 500 | 23.5661 | 17.8 | 114.4 | 69.2 | 25.977 |
| 600 | 23.8586 | 15.8 | 133.1 | 69.7 | 26.926 |

By 700 K the least free energy has left the volumes in the fit, and no value is given.

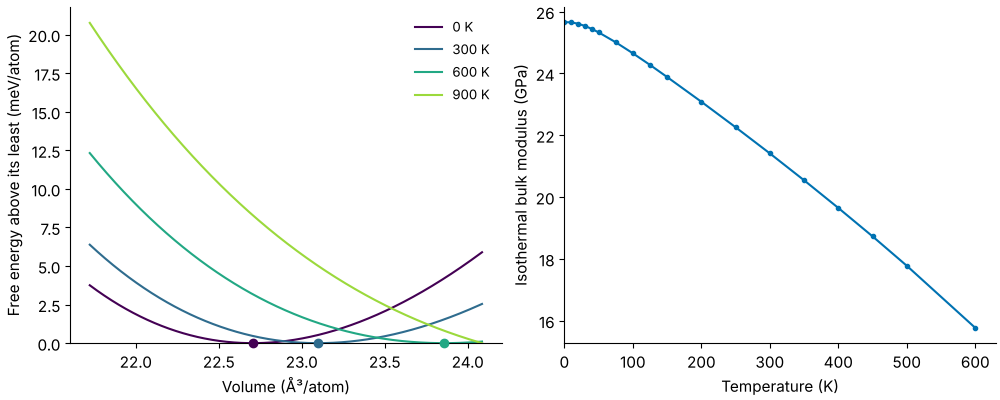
The fitted quasi-harmonic free energy of S12 against volume, each curve measured from its own lowest value, with a dot on each minimum that lies inside the range (left). The bulk modulus is the curvature at the minimum (right).

#### Error bars

The first-order calculation was repeated with a supercell of 780 atoms, a mesh of 10×10×4 and strains of ±1.0%. Its lowest mode is 0.25 THz. At 300 K the two runs give the following.

| Run | α along a (10⁻⁶/K) | along b | along c | α volume | γ = αBV/Cv | Static B (GPa) | Cp (J/(K mol of atoms)) | Entropy (J/(K mol of atoms)) |
| --- | --- | --- | --- | --- | --- | --- | --- | --- |
| Main | 18.33 | 22.00 | 22.34 | 66.34 | 1.02 | 26.31 | 23.67 | 34.84 |
| Repeated | 18.47 | 22.00 | 22.40 | 66.52 | 1.02 | 26.33 | 23.67 | 34.85 |

The fit over volume was repeated without an outer volume.

| Fit | B (GPa) | α volume (10⁻⁶/K) |
| --- | --- | --- |
| All volumes | 21.41 | 87.79 |
| Without the smallest | 21.19 | 88.45 |
| Without the largest | 22.15 | 82.77 |

| Value | Source | Arithmetic | Change |
| --- | --- | --- | --- |
| Volume expansion, first order (10⁻⁶/K) | supercell, mesh and strain | 66.52 − 66.34 | 0.18 |
| Volume expansion, first order (10⁻⁶/K) | the two theories | 87.79 − 66.34 | 21.45 |
| Volume expansion, quasi-harmonic over volume (10⁻⁶/K) | the two theories | 66.34 − 87.79 | −21.45 |
| Volume expansion, quasi-harmonic over volume (10⁻⁶/K) | the fit's range | 82.77 − 87.79 | −5.02 |
| Grüneisen parameter, αBV/Cv | supercell, mesh and strain | 1.02 − 1.02 | 0.00 |
| Grüneisen parameter, αBV/Cv | the two theories | 21.45 × 0.0154, which is BV/Cv in 10⁶ K | 0.33 |
| Cp (J/(K mol of atoms)) | supercell, mesh and strain | 23.67 − 23.67 | 0.00 |
| Cp (J/(K mol of atoms)) | the expansion's bar | 2 × 21.45/66.34 × 0.48, which is Cp − Cv | 0.31 |
| Vibrational entropy (J/(K mol of atoms)) | supercell, mesh and strain | 34.85 − 34.84 | 0.01 |
| Static bulk modulus (GPa) | supercell, mesh and strain | 26.33 − 26.31 | 0.02 |
| Bulk modulus, quasi-harmonic over volume (GPa) | the fit's range | 22.15 − 21.41 | 0.74 |

A value's bar is the root of the sum of the squares of its changes, and at least one in the last place that is printed.

### The polymorph's values

| At 300 K | Value | Error bar | The bar covers |
| --- | --- | --- | --- |
| Volume expansion, first order (10⁻⁶/K) | 66.3 | ±21.5 | supercell, mesh and strain; the two theories |
| Volume expansion, quasi-harmonic over volume (10⁻⁶/K) | 87.8 | ±22.0 | the two theories; the fit's range |
| Grüneisen parameter, αBV/Cv | 1.02 | ±0.33 | supercell, mesh and strain; the two theories |
| Cp (J/(K mol of atoms)) | 23.67 | ±0.31 | supercell, mesh and strain; the expansion's bar |
| Vibrational entropy (J/(K mol of atoms)) | 34.84 | ±0.01 | supercell, mesh and strain |
| Static bulk modulus (GPa) | 26.3 | ±0.1 | supercell, mesh and strain |
| Bulk modulus, quasi-harmonic over volume (GPa) | 21.4 | ±0.7 | the fit's range |
| Cp (J/(g K)) | 0.585 | ±0.008 | supercell, mesh and strain; the expansion's bar |
| Debye temperature of the hot limit, from the mean square frequency (K) | 371 | not calculated | nothing |

The linear expansion of S12 at 300 K, to first order and in 10⁻⁶/K, is:

| Run | Along a | Along b | Along c | Least principal value | Middle | Greatest |
| --- | --- | --- | --- | --- | --- | --- |
| Main | 18.3 | 22.0 | 22.3 | 9.8 | 23.4 | 33.2 |
| Repeated with other settings | 18.5 | 22.0 | 22.4 | 10.0 | 23.5 | 33.1 |

As a test, six supercells were drawn from the harmonic phonons' own distribution of displacements, with zero-point motion. This is the rms force that the harmonic constants miss in them, as a share of the whole, at the first of 100, 300 and 600 K where it passes 40%. The test's supercell is smaller than the phonons', and has harmonic constants of its own. A large share need not shift an element's mean frequency much.

| T (K) | All atoms of S12 | Li | Cl | Cr | Cu | Ga |
| --- | --- | --- | --- | --- | --- | --- |
| 100 | 25% | 34% | 25% | 18% | 44% | 17% |
| 300 | 44% | 56% | 44% | 27% | 72% | 29% |

No bar covers anharmonicity beyond the quasi-harmonic level or the functional's error. The potential has no spins, so magnetic order, its heat capacity and its coupling to the lattice are left out. In S12 44% of the rms force at 300 K isn't harmonic, so its values at that temperature and above are rough. For Cu in S12 44% of the rms force isn't harmonic at 100 K, so that element's motion is rough from there. No separate long-range electric term is added to the phonons, so the splitting of longitudinal from transverse optical modes is missing at Γ and rough near it. Values above room temperature assume that the phase survives.

## Thermal conductivity of the lattice of polymorph S12

The phonons here are calculated in the learned interatomic potential that was used for the structure search.

Phonons carry heat in two ways. Each mode travels as a particle until it is scattered, which gives κ = Σ c·v·v·τ/V from its heat capacity c, group velocity v and lifetime τ. Where branches lie closer together than their widths, heat also passes between them like a wave. That second part, the coherence, comes from the terms of the Green–Kubo formula that join two different branches at one wave vector, each weighted by a Lorentzian of their difference in frequency with the sum of their widths. It is negligible in simple crystals, but its share grows with temperature, and it can dominate in large or soft cells. Both need the modes' widths, and so the cubic part of the energy.

### Polymorph S12

The structure (20 atoms in the primitive cell) is at rest in the potential, and its harmonic constants come from a supercell of 1840 atoms.

#### How anharmonic it is

Six supercells were drawn at each temperature from the harmonic phonons' own distribution of displacements, with zero-point motion and without modes under 0.3 THz. The measure is the rms of the force that the harmonic constants miss, over the rms of the whole force. The test's supercell is smaller than the phonons', and has harmonic constants of its own. Perturbation theory is taken here to be rough where that passes 0.4.

| T (K) | All atoms | Li | Cl | Cr | Cu | Ga |
| --- | --- | --- | --- | --- | --- | --- |
| 100 | 0.247 | 0.340 | 0.249 | 0.184 | 0.439 | 0.169 |
| 300 | 0.441 | 0.562 | 0.441 | 0.269 | 0.724 | 0.286 |
| 600 | 0.660 | 0.763 | 0.652 | 0.398 | 0.889 | 0.348 |

#### Third-order force constants

Each atom of the primitive cell was moved by ±0.03 Å along each axis, together with each atom within 6.28 Å of it, in a supercell of 140 atoms. That took 34,704 supercells. From the force F on a third atom, Φ = −[F(+,+) − F(+,−) − F(−,+) + F(−,−)]/(4h²), where h is the step. The constants were kept for the 23,018 ordered sets of three atoms, the first in the primitive cell, that all lie within that range of one another. They should not depend on the order of the three, and averaging over the orders changed them by 0.70%. They should also sum to zero over any one atom, since moving the whole crystal costs nothing. The cut-off breaks that rule slightly, and restoring it changed them by 0.65%.

#### Widths

A mode decays into two others, or merges with one, at a rate given by the golden rule, and its width is that rate over 2π. The sum runs over a mesh of 324 wave vectors, of which 163 are distinct, with tetrahedra for the conservation of energy. Natural isotopes add a width that doesn't depend on temperature. Widths here are full widths in THz, and a lifetime is τ = 1/(2π × width). These are the optical modes at Γ. The rule fails for a mode that is wider than its frequency, and overstates the isotopes' width in a flat branch. No separate long-range electric term is added to the phonons, so the splitting of longitudinal from transverse optical modes is missing at Γ and rough near it.

| Mode | THz | Width at 100 K | 300 K | 600 K | From isotopes | Lifetime at 300 K (ps) |
| --- | --- | --- | --- | --- | --- | --- |
| 4 | 0.84 | 0.0118 | 0.0405 | 0.0824 | 0.0000 | 3.92 |
| 5 | 1.10 | 0.0162 | 0.0589 | 0.1207 | 0.0001 | 2.69 |
| 6 | 1.19 | 0.0586 | 0.2029 | 0.4123 | 0.0004 | 0.783 |
| 7 | 1.32 | 0.0128 | 0.0578 | 0.1214 | 0.0002 | 2.74 |
| 8 | 1.45 | 0.0518 | 0.1973 | 0.4058 | 0.0002 | 0.806 |
| 9 | 1.75 | 0.0269 | 0.1002 | 0.2056 | 0.0011 | 1.57 |
| 10 | 1.78 | 0.0302 | 0.1131 | 0.2318 | 0.0006 | 1.40 |
| 11 | 2.16 | 0.0387 | 0.1393 | 0.2847 | 0.0010 | 1.13 |
| 12 | 2.21 | 0.0939 | 0.2939 | 0.5914 | 0.0018 | 0.538 |
| 13 | 2.39 | 0.0406 | 0.1498 | 0.3074 | 0.0005 | 1.06 |
| 14 | 2.67 | 0.0485 | 0.1647 | 0.3347 | 0.0009 | 0.961 |
| 15 | 2.82 | 0.1080 | 0.3527 | 0.7127 | 0.0014 | 0.449 |
| 16 | 2.98 | 0.0572 | 0.1986 | 0.4045 | 0.0015 | 0.795 |
| 17 | 3.03 | 0.0885 | 0.2992 | 0.6070 | 0.0010 | 0.530 |
| 18 | 3.09 | 0.0586 | 0.2082 | 0.4249 | 0.0008 | 0.762 |
| 19 | 3.29 | 0.0598 | 0.2057 | 0.4183 | 0.0047 | 0.756 |
| 20 | 3.36 | 0.0608 | 0.2089 | 0.4254 | 0.0015 | 0.756 |
| 21 | 3.44 | 0.0396 | 0.1422 | 0.2908 | 0.0021 | 1.10 |
| 22 | 3.74 | 0.0574 | 0.2012 | 0.4108 | 0.0017 | 0.784 |
| 23 | 3.95 | 0.2776 | 0.8394 | 1.6824 | 0.0091 | 0.188 |
| 24 | 3.97 | 0.1400 | 0.4676 | 0.9470 | 0.0021 | 0.339 |
| 25 | 4.11 | 0.0428 | 0.1500 | 0.3061 | 0.0041 | 1.03 |
| 26 | 4.24 | 0.0790 | 0.2760 | 0.5625 | 0.0048 | 0.567 |
| 27 | 4.36 | 0.0760 | 0.2664 | 0.5433 | 0.0043 | 0.588 |
| 28 | 4.45 | 0.0548 | 0.2004 | 0.4112 | 0.0048 | 0.776 |
| 29 | 4.54 | 0.1259 | 0.4096 | 0.8275 | 0.0052 | 0.384 |
| 30 | 4.59 | 0.0829 | 0.2721 | 0.5507 | 0.0050 | 0.574 |
| 31 | 4.97 | 0.1067 | 0.3444 | 0.6960 | 0.0076 | 0.452 |
| 32 | 5.16 | 0.1197 | 0.3766 | 0.7591 | 0.0202 | 0.401 |
| 33 | 5.38 | 0.1878 | 0.5522 | 1.1042 | 0.0374 | 0.270 |
| 34 | 5.47 | 0.1127 | 0.3624 | 0.7326 | 0.0118 | 0.425 |
| 35 | 5.76 | 0.1566 | 0.4756 | 0.9545 | 0.0329 | 0.313 |
| 36 | 5.91 | 0.1497 | 0.4757 | 0.9599 | 0.0178 | 0.322 |
| 37 | 6.09 | 0.1454 | 0.4612 | 0.9304 | 0.0127 | 0.336 |
| 38 | 6.16 | 0.1307 | 0.3760 | 0.7501 | 0.0346 | 0.388 |
| 39 | 6.29 | 0.2332 | 0.7305 | 1.4713 | 0.0337 | 0.208 |
| 40 | 6.48 | 0.2439 | 0.6779 | 1.3462 | 0.0391 | 0.222 |
| 41 | 6.85 | 0.2119 | 0.6660 | 1.3423 | 0.0342 | 0.227 |
| 42 | 6.92 | 0.3376 | 0.9385 | 1.8637 | 0.0061 | 0.168 |
| 43 | 7.18 | 0.1489 | 0.4439 | 0.8895 | 0.0336 | 0.333 |
| 44 | 7.23 | 0.2145 | 0.6544 | 1.3149 | 0.0148 | 0.238 |
| 45 | 7.41 | 0.2481 | 0.6913 | 1.3735 | 0.0203 | 0.224 |
| 46 | 7.69 | 0.1371 | 0.3881 | 0.7728 | 0.0452 | 0.367 |
| 47 | 7.72 | 0.2207 | 0.6212 | 1.2364 | 0.0276 | 0.245 |
| 48 | 7.99 | 0.2292 | 0.6355 | 1.2623 | 0.0402 | 0.236 |
| 49 | 8.08 | 0.2767 | 0.7385 | 1.4594 | 0.0589 | 0.200 |
| 50 | 8.32 | 0.1327 | 0.3570 | 0.7061 | 0.0004 | 0.445 |
| 51 | 8.79 | 0.1660 | 0.4407 | 0.8703 | 0.0197 | 0.346 |
| 52 | 8.95 | 0.0977 | 0.2451 | 0.4806 | 0.0222 | 0.595 |
| 53 | 9.19 | 0.0776 | 0.2038 | 0.4023 | 0.0238 | 0.699 |
| 54 | 9.42 | 0.0884 | 0.2205 | 0.4319 | 0.0189 | 0.665 |
| 55 | 9.62 | 0.2087 | 0.5027 | 0.9795 | 0.0111 | 0.310 |
| 56 | 9.65 | 0.2762 | 0.6892 | 1.3497 | 0.0163 | 0.226 |
| 57 | 9.92 | 0.2391 | 0.5751 | 1.1201 | 0.0183 | 0.268 |
| 58 | 10.19 | 0.0856 | 0.2188 | 0.4301 | 0.0249 | 0.653 |
| 59 | 10.37 | 0.2000 | 0.4640 | 0.8990 | 0.0326 | 0.321 |
| 60 | 11.39 | 0.1813 | 0.3973 | 0.7631 | 0.1781 | 0.277 |

Over the whole mesh at 300 K, with the branches numbered by frequency and the means weighted by heat capacity:

| Branch | Mean THz | Heat capacity (kJ/(m³ K)) | Mean speed (km/s) | Mean width (THz) | Particle conductivity (mW/(m K)) |
| --- | --- | --- | --- | --- | --- |
| 1 | 0.99 | 30.5 | 0.668 | 0.1618 | 88.5 |
| 2 | 1.11 | 30.5 | 0.809 | 0.0724 | 109.1 |
| 3 | 1.23 | 30.5 | 0.644 | 0.0838 | 64.8 |
| 4 | 1.34 | 30.5 | 0.617 | 0.0758 | 25.3 |
| 5 | 1.46 | 30.5 | 0.551 | 0.0810 | 10.7 |
| 6 | 1.56 | 30.5 | 0.511 | 0.0838 | 8.5 |
| 7 | 1.67 | 30.5 | 0.536 | 0.0732 | 10.1 |
| 8 | 1.80 | 30.5 | 0.564 | 0.0865 | 8.2 |
| 9 | 1.93 | 30.4 | 0.483 | 0.0718 | 6.4 |
| 10 | 2.06 | 30.4 | 0.486 | 0.0990 | 5.5 |
| 11 | 2.17 | 30.4 | 0.342 | 0.2026 | 2.0 |
| 12 | 2.30 | 30.3 | 0.336 | 0.1472 | 1.8 |
| 13 | 2.42 | 30.3 | 0.329 | 0.1626 | 1.4 |
| 14 | 2.54 | 30.2 | 0.396 | 0.1772 | 1.8 |
| 15 | 2.67 | 30.2 | 0.378 | 0.2110 | 1.5 |
| 16 | 2.79 | 30.2 | 0.398 | 0.2656 | 1.4 |
| 17 | 2.90 | 30.1 | 0.379 | 0.2581 | 1.4 |
| 18 | 3.02 | 30.1 | 0.415 | 0.2762 | 1.3 |
| 19 | 3.17 | 30.0 | 0.458 | 0.1864 | 2.3 |
| 20 | 3.30 | 30.0 | 0.309 | 0.1699 | 1.3 |
| 21 | 3.41 | 29.9 | 0.342 | 0.1693 | 1.3 |
| 22 | 3.58 | 29.8 | 0.496 | 0.1769 | 2.9 |
| 23 | 3.76 | 29.8 | 0.472 | 0.2381 | 2.2 |
| 24 | 3.91 | 29.7 | 0.323 | 0.3634 | 0.6 |
| 25 | 4.02 | 29.6 | 0.320 | 0.4804 | 0.6 |
| 26 | 4.13 | 29.6 | 0.355 | 0.4870 | 0.5 |
| 27 | 4.28 | 29.5 | 0.365 | 0.3273 | 0.8 |
| 28 | 4.45 | 29.4 | 0.390 | 0.3178 | 0.9 |
| 29 | 4.63 | 29.3 | 0.307 | 0.3221 | 0.6 |
| 30 | 4.79 | 29.2 | 0.430 | 0.2987 | 1.3 |
| 31 | 5.02 | 29.1 | 0.300 | 0.3866 | 0.4 |
| 32 | 5.17 | 29.0 | 0.240 | 0.4440 | 0.2 |
| 33 | 5.40 | 28.8 | 0.274 | 0.5777 | 0.3 |
| 34 | 5.57 | 28.7 | 0.328 | 0.4445 | 0.5 |
| 35 | 5.77 | 28.6 | 0.217 | 0.5836 | 0.2 |
| 36 | 5.91 | 28.5 | 0.200 | 0.5296 | 0.1 |
| 37 | 6.09 | 28.4 | 0.232 | 0.4922 | 0.2 |
| 38 | 6.20 | 28.3 | 0.236 | 0.4728 | 0.2 |
| 39 | 6.33 | 28.2 | 0.331 | 0.6302 | 0.3 |
| 40 | 6.45 | 28.1 | 0.242 | 0.6117 | 0.2 |
| 41 | 6.65 | 27.9 | 0.452 | 0.7829 | 0.5 |
| 42 | 6.94 | 27.7 | 0.446 | 0.7474 | 0.5 |
| 43 | 7.15 | 27.5 | 0.293 | 0.5599 | 0.3 |
| 44 | 7.27 | 27.4 | 0.254 | 0.5143 | 0.2 |
| 45 | 7.46 | 27.3 | 0.398 | 0.6325 | 0.5 |
| 46 | 7.69 | 27.1 | 0.315 | 0.7624 | 0.2 |
| 47 | 7.80 | 27.0 | 0.279 | 0.5912 | 0.3 |
| 48 | 7.95 | 26.8 | 0.294 | 0.6373 | 0.2 |
| 49 | 8.13 | 26.7 | 0.331 | 0.7719 | 0.3 |
| 50 | 8.41 | 26.4 | 0.350 | 0.5663 | 0.5 |
| 51 | 8.74 | 26.1 | 0.521 | 0.6719 | 0.8 |
| 52 | 8.98 | 25.9 | 0.469 | 0.4397 | 1.0 |
| 53 | 9.24 | 25.6 | 0.438 | 0.3489 | 0.9 |
| 54 | 9.45 | 25.4 | 0.519 | 0.3937 | 1.2 |
| 55 | 9.67 | 25.2 | 0.485 | 0.3826 | 1.1 |
| 56 | 9.88 | 25.0 | 0.448 | 0.3574 | 0.9 |
| 57 | 10.12 | 24.8 | 0.387 | 0.4030 | 0.6 |
| 58 | 10.32 | 24.6 | 0.315 | 0.4276 | 0.4 |
| 59 | 10.63 | 24.2 | 0.556 | 0.3085 | 1.7 |
| 60 | 11.40 | 23.4 | 0.088 | 0.4722 | 0.0 |

The heat capacity comes to 1.71 MJ/(m³ K), and the last column to 0.380 W/(m K). The mean mode moves at 0.40 km/s and has a width of 0.36 THz, against a mean spacing between branches of 11.43/60 = 0.19 THz. Weighted by the particle conductivity, the median speed is 1.83 km/s, the median lifetime 8.7 ps and the median mean free path 18 nm.

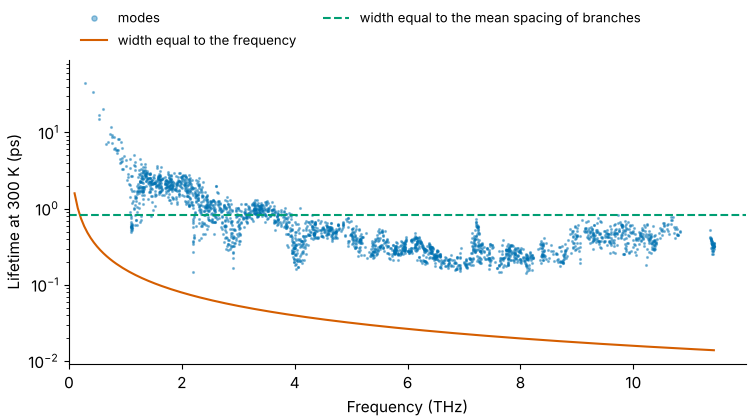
The lifetimes at 300 K of 2,500 modes of S12, picked at random from the mesh's distinct wave vectors. Modes below the dashed line overlap their neighbours, as do some above it where branches crowd. Below the solid line a mode would hardly oscillate, and none of those drawn lies there.

#### The conductivity

Conductivities are in W/(m K). x, y and z are the Cartesian axes in which the conventional cell's unit vectors are a = (1.000, 0.016, −0.006), b = (0.477, 0.879, −0.010), c = (0.035, 0.043, 0.998).

| T (K) | xx | yy | zz | yz | xz | xy | Mean as particles | Mean between branches | Mean in total | Width ÷ frequency, capped at 100%, mean by heat capacity |
| --- | --- | --- | --- | --- | --- | --- | --- | --- | --- | --- |
| 50 | 5.084 | 4.758 | 2.256 | −0.143 | 0.036 | −0.166 | 4.001 | 0.031 | 4.033 | 0.9% |
| 100 | 1.865 | 1.752 | 0.878 | −0.046 | 0.016 | −0.035 | 1.390 | 0.109 | 1.498 | 2.2% |
| 150 | 1.210 | 1.150 | 0.611 | −0.027 | 0.016 | −0.015 | 0.823 | 0.167 | 0.990 | 3.5% |
| 200 | 0.955 | 0.916 | 0.514 | −0.020 | 0.017 | −0.009 | 0.589 | 0.205 | 0.795 | 4.7% |
| 300 | 0.737 | 0.714 | 0.440 | −0.012 | 0.019 | −0.003 | 0.380 | 0.250 | 0.630 | 7.1% |
| 400 | 0.641 | 0.621 | 0.411 | −0.008 | 0.020 | −0.001 | 0.282 | 0.276 | 0.558 | 9.4% |
| 500 | 0.587 | 0.567 | 0.397 | −0.004 | 0.021 | 0.000 | 0.224 | 0.293 | 0.517 | 11.8% |
| 600 | 0.553 | 0.532 | 0.390 | −0.002 | 0.022 | 0.001 | 0.186 | 0.305 | 0.492 | 14.1% |
| 750 | 0.521 | 0.497 | 0.383 | 0.000 | 0.023 | 0.002 | 0.149 | 0.318 | 0.467 | 17.6% |
| 900 | 0.501 | 0.474 | 0.379 | 0.002 | 0.023 | 0.002 | 0.124 | 0.327 | 0.451 | 21.1% |

At 300 K the principal values are 0.438, 0.714 and 0.739, and the terms between branches give 40% of the mean. From 300 to 600 K the mean goes as T to the power −0.36, where particles with a classical heat capacity would give −1. The value at 50 K hangs on few modes, and is the least sure.

With the heat capacity C, the mean conductivity gives the diffusivity κ/C, which sets how fast a change of temperature spreads, and the effusivity √(κC), which sets how much heat a surface takes up.

| T (K) | κ (W/(m K)) | C (MJ/(m³ K)) | Diffusivity (mm²/s) | Effusivity (W √s/(m² K)) |
| --- | --- | --- | --- | --- |
| 100 | 1.50 | 1.13 | 1.33 | 1300 |
| 300 | 0.630 | 1.71 | 0.368 | 1040 |
| 600 | 0.492 | 1.81 | 0.272 | 940 |

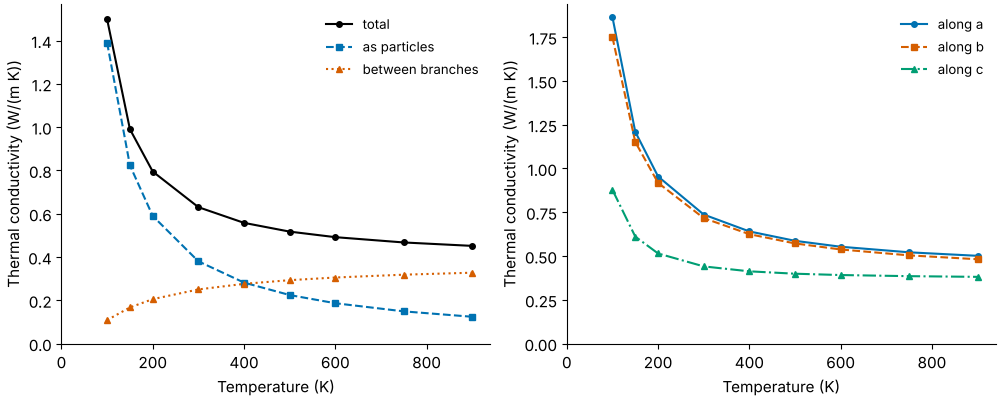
The lattice's thermal conductivity of S12, from the first run (on a mesh, with Lorentzian lines), as the mean over directions with its two parts (left), and in total along the conventional cell's axes (right).

#### Which phonons carry it

| Frequency (THz) | Particle conductivity at 300 K (mW/(m K)) |
| --- | --- |
| 0.00 to 0.57 | 88.8 |
| 0.57 to 1.14 | 184.2 |
| 1.14 to 1.72 | 46.9 |
| 1.72 to 2.29 | 19.8 |
| 2.29 to 2.86 | 7.8 |
| 2.86 to 3.43 | 6.7 |
| 3.43 to 4.00 | 6.3 |
| 4.00 to 4.57 | 2.8 |
| 4.57 to 5.15 | 2.3 |
| 5.15 to 5.72 | 1.0 |
| 5.72 to 6.29 | 0.8 |
| 6.29 to 6.86 | 1.0 |
| 6.86 to 7.43 | 1.1 |
| 7.43 to 8.00 | 1.1 |
| 8.00 to 8.58 | 0.7 |
| 8.58 to 9.15 | 1.9 |
| 9.15 to 9.72 | 2.8 |
| 9.72 to 10.29 | 2.0 |
| 10.29 to 10.86 | 2.0 |
| 10.86 to 11.43 | 0.0 |

| Mean free path up to (nm) | Share of the particle conductivity |
| --- | --- |
| 0.12 | 1.0% |
| 0.24 | 3.4% |
| 0.48 | 7.7% |
| 0.96 | 12.8% |
| 1.9 | 20.5% |
| 3.9 | 27.9% |
| 7.7 | 35.8% |
| 15 | 47.3% |
| 31 | 60.2% |
| 62 | 90.2% |

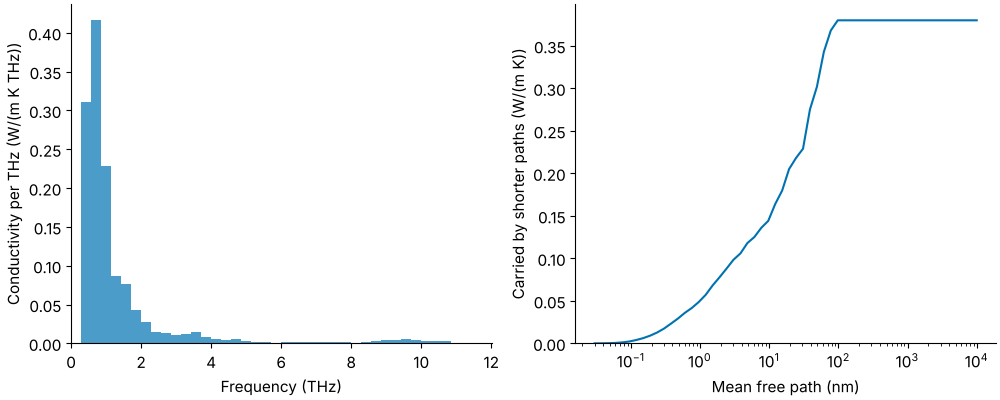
Which phonons of S12 carry the particle part of the conductivity at 300 K, by frequency (left) and accumulated over mean free path (right). Half of it comes from under 0.8 THz, and half from paths shorter than 18 nm.

Walls a distance L apart add a rate of about v/L to each mode. This is the mean conductivity with them, taking the terms between branches as unchanged, beside that of an isotopically pure crystal.

| T (K) | Large crystal | L = 10 nm | L = 30 nm | L = 100 nm | L = 1,000 nm | No isotopes |
| --- | --- | --- | --- | --- | --- | --- |
| 100 | 1.50 | 0.442 | 0.646 | 0.929 | 1.37 | 1.51 |
| 300 | 0.630 | 0.427 | 0.495 | 0.564 | 0.621 | 0.632 |
| 600 | 0.492 | 0.415 | 0.448 | 0.473 | 0.489 | 0.492 |

#### Convergence

At 300 K, as means over directions in W/(m K):

| Run | Wave vectors | Range of the constants (Å) | As particles | Between branches | Total |
| --- | --- | --- | --- | --- | --- |
| Main | 324 | 6.28 | 0.380 | 0.250 | 0.630 |
| Coarser mesh | 147 | 6.28 | 0.330 | 0.248 | 0.579 |
| Coarser mesh and shorter range | 147 | 5.15 | 0.314 | 0.250 | 0.564 |

The runs' differences give an error bar on the mean at 300 K. Where the finer mesh gives more, what a mesh misses is taken to go as its spacing.

| Source | Arithmetic | Change (W/(m K)) |
| --- | --- | --- |
| Mesh, carried on to an endless one | (0.630 − 0.579)/(∛(324/147) − 1) | 0.169 |
| Range of the constants | 0.564 − 0.579 | −0.015 |

The root of the sum of their squares is 0.170 W/(m K).

A finite mesh misses the longest sound waves, and relaxation times treat collisions that keep the crystal momentum as if they resisted the flow. Both tend to make the value too low, and leaving out four-phonon scattering and defects makes it too high.

### The polymorph's values

At 300 K the mean is 0.63 ± 0.17 W/(m K). That bar is the mean's alone, and covers the mesh and the range of the third-order constants, but those constants weren't tested against DFT for S12. It doesn't cover the harmonic supercell's size, four-phonon scattering, the shift of frequencies with temperature or defects, which may matter more.

At 300 K S12 conducts 0.737, 0.716 and 0.441 W/(m K) along its conventional axes a, b and c. Half of its particle part comes from mean free paths under 18 nm, and grains of 30 nm would bring the mean down to 0.495 W/(m K).

The potential has no spins, so magnetic order, its heat capacity and its coupling to the lattice are left out. In S12 44% of the rms force at 300 K isn't harmonic, so its values at that temperature and above are rough. For Cu in S12 44% of the rms force isn't harmonic at 100 K, so that element's motion is rough from there. No separate long-range electric term is added to the phonons, so the splitting of longitudinal from transverse optical modes is missing at Γ and rough near it. The values are for a perfect crystal, and assume that the phase survives at each temperature.



## Powder patterns and thermal motion of polymorph S12

DFT here is VASP in r²SCAN+rVV10.

The phonons here are calculated in the learned interatomic potential that was used for the structure search.

A powder pattern is how a laboratory would recognise the phase. The lines' places follow from the cell by Bragg's law, λ = 2d sin θ, and their strengths from the structure factor F = Σ f·exp(−2π² g·U·g)·exp(2πi g·r), summed over the atoms. Here g is the reciprocal vector of length 1/d, r an atom's place, U its tensor of mean square displacements, and f its scattering strength. For X-rays f starts at the atomic number and falls with sin θ/λ, and for neutrons it's a fixed length, which doesn't grow with the atomic number. Both come from standard tables for neutral, natural atoms. The wavelength is set to λ = 1.5406 Å (copper Kα₁) throughout.

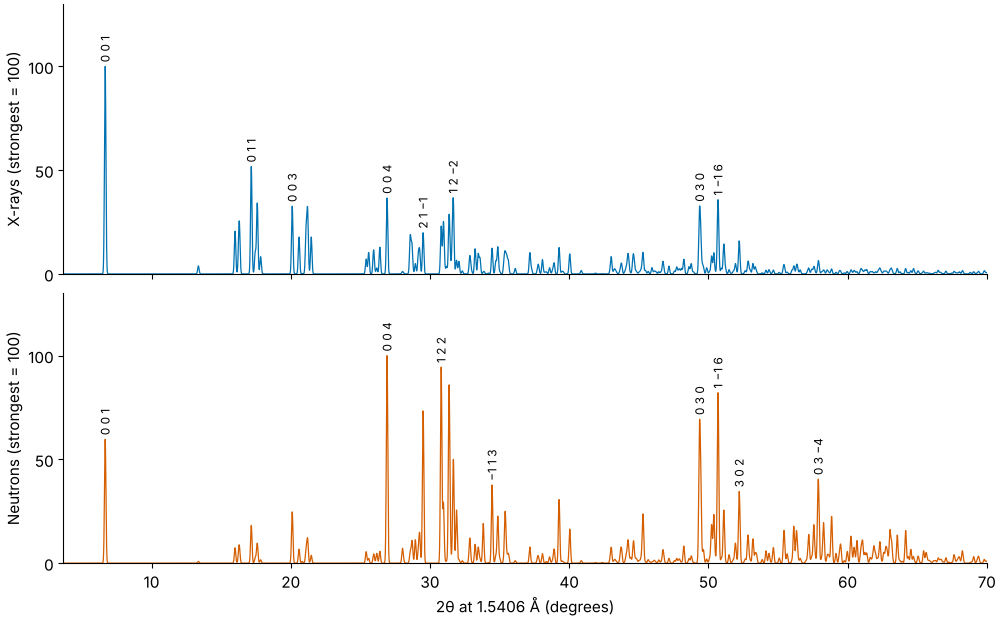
The calculated powder pattern of S12, for X-rays (top) and neutrons (bottom). Lines are given a full width of 0.12°, and some strong peaks are labelled, in the conventional cell of S12, by the reflection that adds the most at their top.

### Polymorph S12

DFT's static cell, in P1, has a = 6.202, b = 6.301 and c = 13.147 Å, with α = 87.6°, β = 88.7° and γ = 60.6°. The thermal strain comes from the learned potential's phonons in twelve strained cells. To first order it is the elastic compliance times Σ E·γ/V, where E is a mode's energy with its zero-point part, γ its Grüneisen tensor and V the volume. At 300 K that gives 0.64%, 0.76% and 0.75% along a, b and c. The cell then has a = 6.242, b = 6.348 and c = 13.247 Å, with α = 88.0°, β = 88.9° and γ = 60.7°, which is 2.3% larger in volume. The fractional coordinates are left as DFT's.

#### Thermal motion

An atom of mass m has U = Σ E·e·e*/(m·ω²), averaged over the mesh's wave vectors and summed over the branches, where E is a mode's energy with its zero-point part and e the atom's part of its eigenvector. These come from the learned potential's harmonic phonons, on a mesh of 12×12×6. A finite mesh misses a little of the longest waves' motion. At 300 K the distinct sites have the following, in Å², with B = 8π²U for the mean.

| Element and Wyckoff letter | x | y | z | Least U | Middle | Greatest | Mean U | B |
| --- | --- | --- | --- | --- | --- | --- | --- | --- |
| Li a | 0.6427 | 0.5856 | 0.9667 | 0.0290 | 0.0344 | 0.0519 | 0.0384 | 3.04 |
| Li a | 0.9837 | 0.9320 | 0.9619 | 0.0283 | 0.0286 | 0.0343 | 0.0304 | 2.40 |
| Cl a | 0.7062 | 0.5940 | 0.6314 | 0.0131 | 0.0135 | 0.0222 | 0.0163 | 1.28 |
| Cl a | 0.6811 | 0.9353 | 0.8332 | 0.0147 | 0.0152 | 0.0192 | 0.0164 | 1.29 |
| Cl a | 0.3043 | 0.6274 | 0.8456 | 0.0137 | 0.0148 | 0.0335 | 0.0207 | 1.63 |
| Cl a | 0.3397 | 0.3181 | 0.6339 | 0.0126 | 0.0138 | 0.0239 | 0.0168 | 1.32 |
| Cl a | 0.5167 | 0.9741 | 0.4164 | 0.0153 | 0.0198 | 0.0252 | 0.0201 | 1.59 |
| Cl a | 0.3132 | 0.9242 | 0.0693 | 0.0148 | 0.0206 | 0.0363 | 0.0239 | 1.89 |
| Cl a | 0.9587 | 0.2778 | 0.8514 | 0.0135 | 0.0143 | 0.0220 | 0.0166 | 1.31 |
| Cl a | 0.2220 | 0.6254 | 0.3727 | 0.0162 | 0.0263 | 0.0628 | 0.0351 | 2.77 |
| Cl a | 0.8692 | 0.3180 | 0.3656 | 0.0163 | 0.0243 | 0.0559 | 0.0321 | 2.54 |
| Cl a | 0.9756 | 0.5899 | 0.0664 | 0.0152 | 0.0208 | 0.0300 | 0.0220 | 1.74 |
| Cl a | 0.6430 | 0.2517 | 0.0753 | 0.0158 | 0.0240 | 0.0356 | 0.0251 | 1.98 |
| Cl a | 0.0011 | 0.9623 | 0.6033 | 0.0146 | 0.0161 | 0.0197 | 0.0168 | 1.33 |
| Cr a | 0.6702 | 0.2815 | 0.7359 | 0.0119 | 0.0133 | 0.0183 | 0.0145 | 1.14 |
| Cr a | 0.0074 | 0.6205 | 0.7347 | 0.0123 | 0.0132 | 0.0172 | 0.0142 | 1.12 |
| Cu a | 0.3656 | 0.9567 | 0.5874 | 0.0213 | 0.0245 | 0.0719 | 0.0393 | 3.10 |
| Cu a | 0.8869 | 0.9680 | 0.4347 | 0.0289 | 0.0362 | 0.0434 | 0.0362 | 2.86 |
| Ga a | 0.2288 | 0.2911 | 0.3173 | 0.0136 | 0.0176 | 0.0182 | 0.0165 | 1.30 |
| Ga a | 0.3015 | 0.2530 | 0.1374 | 0.0130 | 0.0163 | 0.0174 | 0.0156 | 1.23 |

| T (K) | Mean U of Li | Mean U of Cl | Mean U of Cr | Mean U of Cu | Mean U of Ga |
| --- | --- | --- | --- | --- | --- |
| 0 | 0.0116 | 0.0039 | 0.0025 | 0.0043 | 0.0023 |
| 100 | 0.0157 | 0.0082 | 0.0054 | 0.0131 | 0.0058 |
| 200 | 0.0245 | 0.0149 | 0.0098 | 0.0253 | 0.0108 |
| 300 | 0.0344 | 0.0218 | 0.0144 | 0.0377 | 0.0160 |
| 400 | 0.0448 | 0.0289 | 0.0190 | 0.0502 | 0.0213 |
| 600 | 0.0660 | 0.0431 | 0.0283 | 0.0751 | 0.0318 |
| 900 | 0.0982 | 0.0645 | 0.0424 | 0.1126 | 0.0476 |

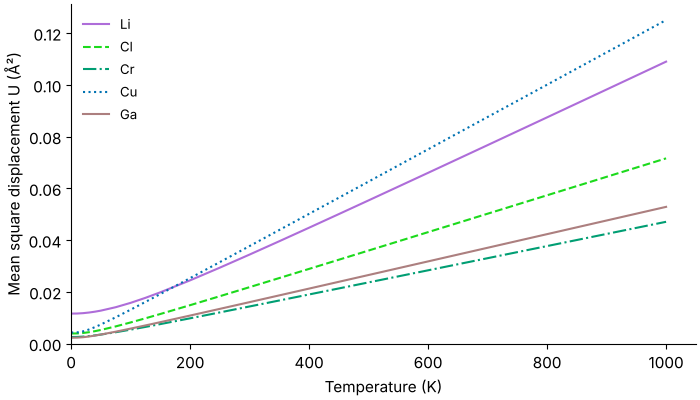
The harmonic mean square displacement along one direction in S12, averaged over directions and over each element's atoms. What remains at 0 K is zero-point motion.

#### The strongest X-ray line, worked through

For 0 0 1, d = 13.2384 Å, so 2θ = 6.67° and sin θ/λ = 0.0378 per Å. Each element's sum is over its atoms in the calculated cell of 20, and holds their phases and thermal factors.

| Element | f (electrons) | Sum, real part | Imaginary part |
| --- | --- | --- | --- |
| Li | 2.82 | 1.942 | −0.443 |
| Cl | 16.72 | 0.004 | −1.336 |
| Cr | 23.61 | −0.184 | −1.988 |
| Cu | 28.68 | −1.759 | −0.121 |
| Ga | 30.59 | 0.239 | 1.669 |

Adding f times each sum gives |F| = 47.8 electrons. The line's strength is |F|² times the number of equivalent reflections, 2, times the Lorentz and polarisation factor (1 + cos²2θ)/(sin²θ·cos θ) = 587.7. Neutrons have the same form without the factor 1 + cos²2θ.

#### Lines

From 2θ = 3.1° to 70°, 259 distinct reflections reach 1% of the strongest for X-rays or for neutrons. These are the 150 strongest. Reflections that overlap are listed apart.

| h k l | d (Å) | 2θ (°) | Equivalents | X-ray F (electrons) | X-ray strength (strongest = 100) | Neutron F (fm) | Neutron strength (strongest = 100) |
| --- | --- | --- | --- | --- | --- | --- | --- |
| 0 0 1 | 13.2384 | 6.67 | 2 | 47.8 | 100.0 | 18.0 | 59.6 |
| 0 0 2 | 6.6192 | 13.37 | 2 | 18.9 | 3.9 | 4.2 | 0.8 |
| 0 1 0 | 5.5349 | 16.00 | 2 | 52.5 | 20.6 | 15.1 | 7.4 |
| 1 0 0 | 5.4447 | 16.27 | 2 | 37.4 | 10.1 | 11.8 | 4.4 |
| 1 1 0 | 5.4285 | 16.32 | 2 | 50.4 | 18.2 | 13.3 | 5.5 |
| 0 1 1 | 5.1615 | 17.17 | 2 | 89.4 | 51.7 | 25.4 | 18.2 |
| 1 1 1 | 5.0782 | 17.45 | 2 | 40.5 | 10.3 | 9.6 | 2.5 |
| 1 0 1 | 5.0386 | 17.59 | 2 | 60.5 | 22.5 | 15.0 | 6.0 |
| 1 0 −1 | 5.0323 | 17.61 | 2 | 44.3 | 12.0 | 11.0 | 3.2 |
| 1 1 −1 | 4.9689 | 17.84 | 2 | 37.3 | 8.3 | 7.9 | 1.6 |
| 0 0 3 | 4.4128 | 20.11 | 2 | 83.5 | 32.6 | 34.5 | 24.7 |
| 0 1 2 | 4.3097 | 20.59 | 2 | 63.1 | 17.7 | 18.4 | 6.7 |
| 1 0 2 | 4.2086 | 21.09 | 2 | 59.8 | 15.1 | 15.3 | 4.4 |
| 1 0 −2 | 4.2013 | 21.13 | 2 | 40.6 | 6.9 | 12.7 | 3.0 |
| 0 1 −2 | 4.1851 | 21.21 | 2 | 83.3 | 29.0 | 24.2 | 10.9 |
| 1 1 −2 | 4.1351 | 21.47 | 2 | 66.0 | 17.8 | 14.4 | 3.8 |
| 0 1 3 | 3.5016 | 25.42 | 2 | 49.9 | 7.1 | 20.5 | 5.5 |
| 1 1 3 | 3.4773 | 25.60 | 2 | 60.5 | 10.3 | 13.2 | 2.3 |
| 1 0 3 | 3.4312 | 25.95 | 2 | 59.5 | 9.7 | 16.2 | 3.3 |
| 0 1 −3 | 3.4013 | 26.18 | 2 | 32.7 | 2.9 | 19.5 | 4.7 |
| 1 1 −3 | 3.3734 | 26.40 | 2 | 69.8 | 12.9 | 21.6 | 5.7 |
| 0 0 4 | 3.3096 | 26.92 | 2 | 120.1 | 36.6 | 92.0 | 100.0 |
| 1 −1 0 | 3.1811 | 28.03 | 2 | 22.2 | 1.1 | 25.3 | 7.0 |
| 2 1 0 | 3.1206 | 28.58 | 2 | 88.7 | 17.6 | 22.4 | 5.3 |
| 1 2 1 | 3.1091 | 28.69 | 2 | 68.5 | 10.4 | 22.9 | 5.5 |
| −1 1 1 | 3.1045 | 28.73 | 2 | 47.1 | 4.9 | 24.5 | 6.3 |
| 1 −1 1 | 3.0818 | 28.95 | 2 | 47.9 | 5.0 | 33.1 | 11.3 |
| 1 2 −1 | 3.0599 | 29.16 | 2 | 62.5 | 8.4 | 22.6 | 5.2 |
| 2 1 1 | 3.0502 | 29.26 | 2 | 70.8 | 10.7 | 37.1 | 13.9 |
| 2 1 −1 | 3.0246 | 29.51 | 2 | 97.5 | 19.8 | 86.0 | 73.3 |
| 1 2 2 | 2.9002 | 30.81 | 2 | 109.7 | 22.9 | 101.5 | 94.2 |
| −1 1 2 | 2.8854 | 30.97 | 2 | 113.1 | 24.1 | 56.0 | 28.4 |
| 0 1 4 | 2.8785 | 31.04 | 2 | 40.2 | 3.0 | 10.6 | 1.0 |
| 1 1 4 | 2.8656 | 31.19 | 2 | 43.8 | 3.6 | 10.0 | 0.9 |
| 1 −1 2 | 2.8494 | 31.37 | 2 | 116.6 | 24.9 | 94.8 | 79.5 |
| 2 1 2 | 2.8433 | 31.44 | 2 | 67.4 | 8.3 | 40.5 | 14.4 |
| 1 0 4 | 2.8303 | 31.59 | 2 | 63.0 | 7.2 | 10.3 | 0.9 |
| 1 0 −4 | 2.8259 | 31.64 | 2 | 75.6 | 10.3 | 22.0 | 4.2 |
| 1 2 −2 | 2.8217 | 31.68 | 2 | 124.4 | 27.8 | 73.6 | 47.0 |
| 2 1 −2 | 2.8024 | 31.91 | 2 | 58.2 | 6.0 | 54.1 | 25.0 |
| 1 1 −4 | 2.7877 | 32.08 | 2 | 58.8 | 6.0 | 14.2 | 1.7 |
| 0 2 1 | 2.7252 | 32.84 | 2 | 35.3 | 2.1 | 22.9 | 4.2 |
| 2 0 0 | 2.7224 | 32.87 | 2 | 65.2 | 7.0 | 32.4 | 8.5 |
| 0 2 −1 | 2.6928 | 33.24 | 2 | 86.6 | 12.1 | 33.8 | 9.1 |
| 2 2 1 | 2.6753 | 33.47 | 2 | 77.4 | 9.5 | 31.2 | 7.6 |
| 2 0 −1 | 2.6656 | 33.59 | 2 | 67.6 | 7.2 | 15.9 | 2.0 |
| 0 0 5 | 2.6477 | 33.83 | 2 | 19.6 | 0.6 | 49.5 | 18.8 |
| −1 1 3 | 2.6005 | 34.46 | 2 | 91.1 | 12.4 | 71.2 | 37.6 |
| 0 2 2 | 2.5808 | 34.73 | 2 | 64.3 | 6.1 | 21.8 | 3.5 |
| 2 1 3 | 2.5708 | 34.87 | 2 | 94.4 | 13.0 | 55.7 | 22.5 |
| 2 2 2 | 2.5391 | 35.32 | 2 | 63.5 | 5.7 | 17.0 | 2.1 |
| 1 2 −3 | 2.5335 | 35.40 | 2 | 77.5 | 8.5 | 58.1 | 23.8 |
| 0 2 −2 | 2.5266 | 35.50 | 2 | 71.8 | 7.2 | 23.7 | 3.9 |
| 2 0 2 | 2.5193 | 35.61 | 2 | 59.1 | 4.9 | 19.0 | 2.5 |
| 0 1 5 | 2.4167 | 37.17 | 2 | 89.5 | 10.1 | 34.6 | 7.8 |
| 1 0 −5 | 2.3794 | 37.78 | 2 | 49.6 | 3.0 | 18.3 | 2.1 |
| 0 1 −5 | 2.3612 | 38.08 | 2 | 75.7 | 6.9 | 27.2 | 4.6 |
| 1 2 4 | 2.3312 | 38.59 | 2 | 50.6 | 3.0 | 22.4 | 3.0 |
| −1 1 4 | 2.3122 | 38.92 | 2 | 65.2 | 4.9 | 33.5 | 6.7 |
| 2 1 4 | 2.2921 | 39.28 | 2 | 106.5 | 12.7 | 72.3 | 30.6 |
| 1 2 −4 | 2.2506 | 40.03 | 2 | 65.8 | 4.7 | 31.2 | 5.5 |
| 2 1 −4 | 2.2494 | 40.05 | 2 | 69.8 | 5.2 | 44.5 | 11.2 |
| 2 0 −4 | 2.1007 | 43.02 | 2 | 92.7 | 7.9 | 37.7 | 7.1 |
| 1 1 6 | 2.0665 | 43.77 | 2 | 58.9 | 3.0 | 25.6 | 3.2 |
| 2 −1 1 | 2.0460 | 44.23 | 2 | 62.8 | 3.4 | 31.6 | 4.7 |
| 2 3 −1 | 2.0315 | 44.57 | 2 | 69.5 | 4.1 | 21.3 | 2.1 |
| 0 1 −6 | 2.0289 | 44.63 | 2 | 89.2 | 6.7 | 44.5 | 9.2 |
| 2 1 −5 | 2.0004 | 45.30 | 2 | 108.0 | 9.5 | 68.2 | 21.1 |
| 1 2 −5 | 1.9982 | 45.35 | 2 | 37.1 | 1.1 | 28.5 | 3.7 |
| 2 −1 2 | 1.9737 | 45.94 | 2 | 61.9 | 3.0 | 10.8 | 0.5 |
| 0 2 5 | 1.9423 | 46.73 | 2 | 86.4 | 5.7 | 37.2 | 6.0 |
| 2 2 5 | 1.9253 | 47.17 | 2 | 71.2 | 3.8 | 23.3 | 2.3 |
| −1 2 3 | 1.9041 | 47.72 | 2 | 67.5 | 3.3 | 23.1 | 2.2 |
| 0 2 −5 | 1.8853 | 48.23 | 2 | 90.6 | 5.8 | 43.0 | 7.5 |
| 3 1 3 | 1.8654 | 48.78 | 2 | 67.1 | 3.1 | 28.0 | 3.1 |
| 0 3 0 | 1.8450 | 49.36 | 2 | 201.4 | 27.2 | 121.4 | 57.9 |
| 1 2 6 | 1.8418 | 49.45 | 2 | 166.2 | 18.4 | 99.3 | 38.6 |
| 3 2 −3 | 1.8374 | 49.57 | 2 | 72.6 | 3.5 | 23.7 | 2.2 |
| 0 3 1 | 1.8348 | 49.65 | 2 | 59.7 | 2.4 | 38.2 | 5.7 |
| −1 1 6 | 1.8268 | 49.88 | 2 | 67.7 | 3.0 | 22.6 | 2.0 |
| 3 0 0 | 1.8149 | 50.23 | 2 | 115.3 | 8.6 | 69.0 | 18.2 |
| 3 3 0 | 1.8095 | 50.39 | 2 | 125.8 | 10.1 | 77.8 | 22.9 |
| 3 3 1 | 1.8003 | 50.66 | 2 | 126.6 | 10.1 | 78.7 | 23.3 |
| 1 −1 6 | 1.7995 | 50.69 | 2 | 164.4 | 17.1 | 102.8 | 39.7 |
| 3 0 1 | 1.7985 | 50.72 | 2 | 123.0 | 9.5 | 76.3 | 21.8 |
| 3 0 −1 | 1.7977 | 50.75 | 2 | 69.0 | 3.0 | 39.7 | 5.9 |
| 2 1 −6 | 1.7858 | 51.11 | 2 | 122.7 | 9.3 | 70.5 | 18.4 |
| 3 3 −1 | 1.7854 | 51.12 | 2 | 77.2 | 3.7 | 39.5 | 5.8 |
| 0 1 −7 | 1.7735 | 51.49 | 2 | 58.2 | 2.1 | 33.3 | 4.1 |
| 3 3 2 | 1.7594 | 51.93 | 2 | 82.0 | 4.0 | 47.1 | 8.0 |
| 3 0 2 | 1.7511 | 52.19 | 2 | 105.4 | 6.6 | 62.6 | 14.1 |
| 0 2 6 | 1.7508 | 52.20 | 2 | 75.9 | 3.4 | 42.9 | 6.6 |
| 3 1 4 | 1.7504 | 52.22 | 2 | 63.7 | 2.4 | 29.7 | 3.2 |
| 3 0 −2 | 1.7495 | 52.25 | 2 | 88.9 | 4.7 | 62.8 | 14.1 |
| 3 3 −2 | 1.7319 | 52.82 | 2 | 64.7 | 2.4 | 48.1 | 8.1 |
| 3 1 −4 | 1.7302 | 52.87 | 2 | 89.8 | 4.6 | 46.4 | 7.5 |
| 0 3 3 | 1.7205 | 53.19 | 2 | 63.8 | 2.3 | 38.0 | 5.0 |
| 3 2 −4 | 1.7203 | 53.20 | 2 | 69.4 | 2.7 | 43.9 | 6.7 |
| 2 0 6 | 1.7156 | 53.36 | 2 | 76.6 | 3.3 | 35.1 | 4.2 |
| 2 0 −6 | 1.7126 | 53.46 | 2 | 41.2 | 1.0 | 33.4 | 3.8 |
| 3 3 3 | 1.6927 | 54.14 | 2 | 57.6 | 1.8 | 41.8 | 5.9 |
| 2 2 −6 | 1.6867 | 54.35 | 2 | 60.5 | 2.0 | 36.8 | 4.5 |
| 3 0 −3 | 1.6774 | 54.67 | 2 | 57.2 | 1.7 | 46.3 | 7.1 |
| 3 3 −3 | 1.6563 | 55.43 | 2 | 69.8 | 2.5 | 61.1 | 12.1 |
| 0 0 8 | 1.6548 | 55.48 | 2 | 52.3 | 1.4 | 32.7 | 3.5 |
| 1 2 7 | 1.6501 | 55.66 | 2 | 41.8 | 0.9 | 37.2 | 4.5 |
| −1 1 7 | 1.6372 | 56.13 | 2 | 60.6 | 1.8 | 69.5 | 15.4 |
| 0 3 4 | 1.6323 | 56.32 | 2 | 60.1 | 1.8 | 60.7 | 11.7 |
| 2 1 7 | 1.6310 | 56.36 | 2 | 79.5 | 3.1 | 40.3 | 5.2 |
| 3 3 4 | 1.6088 | 57.21 | 2 | 63.3 | 1.9 | 62.8 | 12.2 |
| 1 2 −7 | 1.5998 | 57.57 | 2 | 68.3 | 2.2 | 72.7 | 16.2 |
| 0 1 8 | 1.5986 | 57.61 | 2 | 51.6 | 1.3 | 30.3 | 2.8 |
| 3 0 4 | 1.5925 | 57.85 | 2 | 62.6 | 1.8 | 66.7 | 13.5 |
| 0 3 −4 | 1.5914 | 57.90 | 2 | 76.5 | 2.7 | 88.5 | 23.8 |
| 2 −2 0 | 1.5906 | 57.93 | 2 | 75.1 | 2.6 | 32.9 | 3.3 |
| 3 0 −4 | 1.5902 | 57.95 | 2 | 31.6 | 0.5 | 49.5 | 7.4 |
| −2 2 1 | 1.5822 | 58.27 | 2 | 44.2 | 0.9 | 69.6 | 14.5 |
| 2 4 1 | 1.5811 | 58.31 | 2 | 46.6 | 1.0 | 37.5 | 4.2 |
| 0 1 −8 | 1.5726 | 58.66 | 2 | 38.6 | 0.7 | 31.4 | 2.9 |
| 2 4 −1 | 1.5680 | 58.85 | 2 | 64.9 | 1.9 | 69.6 | 14.3 |
| 3 3 −4 | 1.5674 | 58.87 | 2 | 28.9 | 0.4 | 50.3 | 7.5 |
| 4 2 0 | 1.5603 | 59.17 | 2 | 42.4 | 0.8 | 39.9 | 4.7 |
| −2 2 2 | 1.5522 | 59.50 | 2 | 28.4 | 0.4 | 45.4 | 6.0 |
| 2 −2 2 | 1.5409 | 59.99 | 2 | 38.2 | 0.6 | 37.6 | 4.1 |
| 0 3 5 | 1.5353 | 60.23 | 2 | 21.5 | 0.2 | 59.7 | 10.2 |
| −1 2 6 | 1.5337 | 60.30 | 2 | 40.8 | 0.7 | 32.3 | 3.0 |
| 2 4 −2 | 1.5300 | 60.46 | 2 | 47.2 | 0.9 | 46.1 | 6.0 |
| 4 2 2 | 1.5251 | 60.67 | 2 | 49.9 | 1.0 | 61.8 | 10.8 |
| −2 1 6 | 1.5187 | 60.96 | 2 | 49.7 | 1.0 | 37.9 | 4.0 |
| 3 2 6 | 1.5174 | 61.01 | 2 | 48.0 | 1.0 | 32.5 | 3.0 |
| 3 3 5 | 1.5160 | 61.08 | 2 | 34.3 | 0.5 | 52.7 | 7.8 |
| 4 2 −2 | 1.5123 | 61.24 | 2 | 61.2 | 1.5 | 40.6 | 4.6 |
| 2 4 3 | 1.5093 | 61.38 | 2 | 53.3 | 1.2 | 38.1 | 4.0 |
| 3 0 5 | 1.4982 | 61.88 | 2 | 26.4 | 0.3 | 51.8 | 7.4 |
| 3 0 −5 | 1.4957 | 61.99 | 2 | 14.0 | 0.1 | 34.8 | 3.3 |
| 2 −2 3 | 1.4887 | 62.32 | 2 | 70.8 | 2.0 | 59.5 | 9.6 |
| 2 3 −6 | 1.4830 | 62.59 | 2 | 48.5 | 0.9 | 37.5 | 3.8 |
| 4 2 3 | 1.4798 | 62.74 | 2 | 48.0 | 0.9 | 48.6 | 6.3 |
| −1 1 8 | 1.4778 | 62.83 | 2 | 17.1 | 0.1 | 36.6 | 3.6 |
| 2 1 8 | 1.4735 | 63.04 | 2 | 64.1 | 1.6 | 72.9 | 14.2 |
| 0 0 9 | 1.4709 | 63.16 | 2 | 64.0 | 1.6 | 58.8 | 9.2 |
| 4 2 −3 | 1.4624 | 63.57 | 2 | 63.0 | 1.5 | 64.0 | 10.8 |
| 2 1 −8 | 1.4507 | 64.14 | 2 | 42.2 | 0.7 | 33.1 | 2.8 |
| 2 4 4 | 1.4501 | 64.17 | 2 | 74.2 | 2.0 | 71.4 | 13.3 |
| 1 2 −8 | 1.4464 | 64.36 | 2 | 37.5 | 0.5 | 33.6 | 2.9 |
| −2 2 4 | 1.4427 | 64.54 | 2 | 65.6 | 1.6 | 50.6 | 6.6 |
| 2 −2 4 | 1.4247 | 65.46 | 2 | 58.6 | 1.2 | 47.4 | 5.7 |
| −3 1 4 | 1.3838 | 67.65 | 2 | 51.5 | 0.9 | 39.4 | 3.7 |
| −2 2 5 | 1.3733 | 68.24 | 2 | 60.4 | 1.2 | 45.6 | 5.0 |
| 3 4 −4 | 1.3590 | 69.06 | 2 | 58.1 | 1.1 | 36.6 | 3.2 |

### Limits

As a test, six supercells were drawn from the harmonic phonons' own distribution of displacements, with zero-point motion. This is the rms force that the harmonic constants miss in them, as a share of the whole, at the first of 100, 300 and 600 K where it passes 40%. The test's supercell is smaller than the phonons', and has harmonic constants of its own. A large share need not shift an element's mean frequency much.

| T (K) | All atoms of S12 | Li | Cl | Cr | Cu | Ga |
| --- | --- | --- | --- | --- | --- | --- |
| 100 | 25% | 34% | 25% | 18% | 44% | 17% |
| 300 | 44% | 56% | 44% | 27% | 72% | 29% |

Texture, absorption, anomalous scattering and diffuse scattering are left out. The neutron pattern is the nuclei's alone, with no magnetic lines. In S12 44% of the rms force at 300 K isn't harmonic, so its values at that temperature and above are rough. For Cu in S12 44% of the rms force isn't harmonic at 100 K, so that element's motion is rough from there. No separate long-range electric term is added to the phonons, so the splitting of longitudinal from transverse optical modes is missing at Γ and rough near it.

## Local structure and the atoms' vibrations of polymorph S12

The phonons here are calculated in the learned interatomic potential that was used for the structure search.

Total scattering and X-ray absorption fine structure see distances between atoms, blurred by vibration. Neighbours tend to move together, so the blur is less than their separate motions would give. For two atoms joined by the unit vector d, the mean square relative displacement is σ² = d·U₁·d + d·U₂·d − 2⟨(d·u₁)(d·u₂)⟩, where U is an atom's own mean square displacement and the last term is summed over all the phonons with their phases.

### Polymorph S12

The phonons are the learned potential's, from a supercell of 1840 atoms and a mesh of 12×12×6 wave vectors. Distances are those of its static structure, with no thermal expansion.

#### Near contacts

Each row is a set of contacts that symmetry makes equal, in the first shell of its two elements. Two elements are listed if their shortest distance is within 1.25 times the larger of their nearest-neighbour distances. A shell ends at the widest gap in their distances that begins within 1.35 times the shortest. σ² is in Å². The last column is the share of the two atoms' separate motion at 300 K that their moving together removes.

| Pair | Length (Å) | In the primitive cell | σ² at 20 K | σ² at 100 K | σ² at 200 K | σ² at 300 K | σ² at 450 K | σ² at 600 K | Correlation |
| --- | --- | --- | --- | --- | --- | --- | --- | --- | --- |
| Li–Cl | 2.476 | 1 | 0.0133 | 0.0149 | 0.0213 | 0.0292 | 0.0419 | 0.0550 | 61% |
| Li–Cl | 2.483 | 1 | 0.0116 | 0.0130 | 0.0179 | 0.0242 | 0.0344 | 0.0450 | 53% |
| Li–Cl | 2.486 | 1 | 0.0123 | 0.0135 | 0.0187 | 0.0253 | 0.0361 | 0.0473 | 53% |
| Li–Cl | 2.492 | 1 | 0.0114 | 0.0126 | 0.0170 | 0.0229 | 0.0325 | 0.0424 | 52% |
| Li–Cl | 2.501 | 1 | 0.0130 | 0.0147 | 0.0209 | 0.0287 | 0.0412 | 0.0540 | 39% |
| Li–Cl | 2.513 | 1 | 0.0124 | 0.0141 | 0.0198 | 0.0270 | 0.0387 | 0.0506 | 39% |
| Li–Cl | 2.523 | 1 | 0.0118 | 0.0136 | 0.0190 | 0.0258 | 0.0369 | 0.0483 | 47% |
| Li–Cl | 2.533 | 1 | 0.0124 | 0.0140 | 0.0197 | 0.0268 | 0.0384 | 0.0503 | 45% |
| Li–Cl | 2.536 | 1 | 0.0121 | 0.0139 | 0.0195 | 0.0266 | 0.0381 | 0.0499 | 44% |
| Li–Cl | 2.591 | 1 | 0.0144 | 0.0181 | 0.0275 | 0.0386 | 0.0560 | 0.0738 | 22% |
| Li–Cl | 2.596 | 1 | 0.0137 | 0.0163 | 0.0240 | 0.0334 | 0.0482 | 0.0633 | 37% |
| Li–Cl | 2.878 | 1 | 0.0186 | 0.0283 | 0.0476 | 0.0686 | 0.1010 | 0.1337 | −3% |
| Cr–Cl | 2.374 | 1 | 0.0027 | 0.0028 | 0.0036 | 0.0047 | 0.0065 | 0.0084 | 82% |
| Cr–Cl | 2.395 | 1 | 0.0028 | 0.0030 | 0.0038 | 0.0050 | 0.0071 | 0.0092 | 80% |
| Cr–Cl | 2.400 | 1 | 0.0029 | 0.0032 | 0.0041 | 0.0055 | 0.0077 | 0.0100 | 79% |
| Cr–Cl | 2.417 | 1 | 0.0030 | 0.0032 | 0.0043 | 0.0057 | 0.0080 | 0.0104 | 80% |
| Cr–Cl | 2.419 | 1 | 0.0030 | 0.0032 | 0.0043 | 0.0057 | 0.0081 | 0.0105 | 78% |
| Cr–Cl | 2.424 | 1 | 0.0031 | 0.0034 | 0.0045 | 0.0060 | 0.0085 | 0.0111 | 79% |
| Cr–Cl | 2.440 | 1 | 0.0032 | 0.0036 | 0.0049 | 0.0067 | 0.0095 | 0.0124 | 76% |
| Cr–Cl | 2.452 | 1 | 0.0035 | 0.0039 | 0.0055 | 0.0076 | 0.0108 | 0.0142 | 74% |
| Cr–Cl | 2.666 | 1 | 0.0045 | 0.0056 | 0.0087 | 0.0122 | 0.0178 | 0.0235 | 62% |
| Cr–Cl | 2.691 | 1 | 0.0047 | 0.0060 | 0.0095 | 0.0135 | 0.0197 | 0.0260 | 59% |
| Cr–Cl | 2.702 | 1 | 0.0051 | 0.0068 | 0.0111 | 0.0158 | 0.0232 | 0.0307 | 51% |
| Cr–Cl | 2.725 | 1 | 0.0050 | 0.0066 | 0.0106 | 0.0151 | 0.0221 | 0.0292 | 51% |
| Cu–Cl | 2.267 | 1 | 0.0032 | 0.0036 | 0.0050 | 0.0068 | 0.0098 | 0.0128 | 82% |
| Cu–Cl | 2.314 | 1 | 0.0037 | 0.0049 | 0.0076 | 0.0107 | 0.0156 | 0.0206 | 73% |
| Cu–Cl | 2.326 | 1 | 0.0039 | 0.0049 | 0.0076 | 0.0108 | 0.0157 | 0.0207 | 78% |
| Cu–Cl | 2.333 | 1 | 0.0040 | 0.0054 | 0.0085 | 0.0121 | 0.0177 | 0.0233 | 79% |
| Cu–Cl | 2.338 | 1 | 0.0040 | 0.0056 | 0.0091 | 0.0129 | 0.0189 | 0.0249 | 69% |
| Cu–Cl | 2.341 | 1 | 0.0041 | 0.0054 | 0.0086 | 0.0122 | 0.0178 | 0.0235 | 80% |
| Cu–Cl | 2.407 | 1 | 0.0051 | 0.0081 | 0.0139 | 0.0202 | 0.0298 | 0.0394 | 66% |
| Cu–Cl | 2.528 | 1 | 0.0083 | 0.0187 | 0.0350 | 0.0517 | 0.0771 | 0.1025 | 40% |
| Ga–Cl | 2.218 | 1 | 0.0021 | 0.0022 | 0.0026 | 0.0033 | 0.0045 | 0.0057 | 90% |
| Ga–Cl | 2.225 | 1 | 0.0021 | 0.0022 | 0.0027 | 0.0034 | 0.0046 | 0.0060 | 90% |
| Ga–Cl | 2.243 | 1 | 0.0023 | 0.0024 | 0.0029 | 0.0037 | 0.0052 | 0.0067 | 89% |
| Ga–Cl | 2.251 | 1 | 0.0023 | 0.0024 | 0.0030 | 0.0038 | 0.0053 | 0.0069 | 87% |
| Ga–Cl | 2.267 | 1 | 0.0024 | 0.0025 | 0.0032 | 0.0041 | 0.0058 | 0.0075 | 87% |
| Ga–Cl | 2.271 | 1 | 0.0024 | 0.0026 | 0.0033 | 0.0043 | 0.0060 | 0.0077 | 87% |
| Ga–Ga | 2.397 | 1 | 0.0017 | 0.0018 | 0.0024 | 0.0032 | 0.0044 | 0.0058 | 88% |

Where a shell is narrow, a measurement sees its thermal σ² and the static variance of its lengths added together. By kind, and split at any gap of over 0.2 Å, these are:

| Pair | Contacts in the primitive cell | Mean length (Å) | Static variance (Å²) | Thermal σ² at 20 K (Å²) | At 300 K | Range of lengths (Å) | Range of σ² at 300 K |
| --- | --- | --- | --- | --- | --- | --- | --- |
| Li–Cl from 2.48 Å | 11 | 2.521 | 0.0015 | 0.0126 | 0.0281 | 2.476 to 2.596 | 0.0229 to 0.0386 |
| Li–Cl from 2.88 Å | 1 | 2.878 | 0.0000 | 0.0186 | 0.0686 | 2.878 to 2.878 | 0.0686 to 0.0686 |
| Cr–Cl from 2.37 Å | 8 | 2.415 | 0.0006 | 0.0030 | 0.0058 | 2.374 to 2.452 | 0.0047 to 0.0076 |
| Cr–Cl from 2.67 Å | 4 | 2.696 | 0.0005 | 0.0048 | 0.0142 | 2.666 to 2.725 | 0.0122 to 0.0158 |
| Cu–Cl | 8 | 2.357 | 0.0055 | 0.0045 | 0.0172 | 2.267 to 2.528 | 0.0068 to 0.0517 |
| Ga–Cl | 6 | 2.246 | 0.0004 | 0.0023 | 0.0038 | 2.218 to 2.271 | 0.0033 to 0.0043 |
| Ga–Ga | 1 | 2.397 | 0.0000 | 0.0017 | 0.0032 | 2.397 to 2.397 | 0.0032 to 0.0032 |

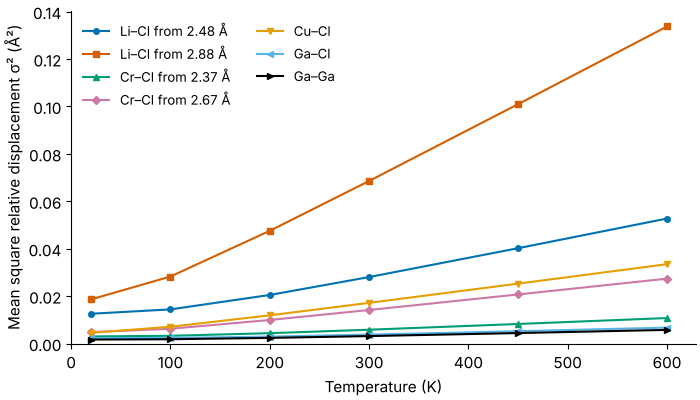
The mean σ² of each kind of near contact in S12. A stiff bond has a small value that rises slowly.

#### Pair distribution

Every pair within 13.5 Å adds a Gaussian of variance σ² at its distance. With ρᵢⱼ(r) the pairs of two elements per Å and per atom, each counted from both of its atoms, ρ the atoms per Å³ and w an element's weight, G(r) = Σ wᵢ·wⱼ·ρᵢⱼ(r)/(⟨w⟩²·r) − 4πr·ρ. Here ρ = 1/22.510. For X-rays w is taken as the atomic number, and for neutrons it is the natural element's scattering length in pymatgen's table. That length is negative for Li, whose pairs with the other elements give negative peaks. At 300 K, in 1/Å²:

| r (Å) | X-rays | neutrons |
| --- | --- | --- |
| 1.20 | −0.67 | −0.67 |
| 1.30 | −0.73 | −0.73 |
| 1.40 | −0.78 | −0.78 |
| 1.50 | −0.84 | −0.84 |
| 1.60 | −0.89 | −0.89 |
| 1.70 | −0.95 | −0.95 |
| 1.80 | −1.00 | −1.00 |
| 1.90 | −1.06 | −1.06 |
| 2.00 | −1.09 | −1.09 |
| 2.10 | −0.77 | −0.83 |
| 2.20 | 1.71 | 1.29 |
| 2.30 | 2.84 | 1.89 |
| 2.40 | 2.82 | 0.99 |
| 2.50 | 0.58 | −0.54 |
| 2.60 | −0.57 | −1.25 |
| 2.70 | −0.77 | −1.30 |
| 2.80 | −1.11 | −1.41 |
| 2.90 | −1.45 | −1.57 |
| 3.00 | −1.62 | −1.66 |
| 3.10 | −1.66 | −1.63 |
| 3.20 | −1.48 | −1.22 |
| 3.30 | −0.89 | −0.01 |
| 3.40 | 0.08 | 1.79 |
| 3.50 | 1.05 | 3.23 |
| 3.60 | 1.59 | 3.56 |
| 3.70 | 1.56 | 2.94 |
| 3.80 | 1.40 | 2.21 |
| 3.90 | 1.37 | 1.66 |
| 4.00 | 1.13 | 0.95 |
| 4.10 | 0.66 | 0.12 |
| 4.20 | 0.30 | −0.46 |
| 4.30 | 0.11 | −0.72 |
| 4.40 | −0.06 | −0.86 |
| 4.50 | −0.36 | −1.00 |
| 4.60 | −0.75 | −1.12 |
| 4.70 | −1.05 | −1.06 |
| 4.80 | −1.21 | −0.93 |
| 4.90 | −1.32 | −0.99 |
| 5.00 | −1.34 | −1.09 |
| 5.10 | −1.28 | −1.09 |
| 5.20 | −1.12 | −0.98 |
| 5.30 | −0.74 | −0.71 |
| 5.40 | −0.05 | −0.32 |
| 5.50 | 0.73 | 0.00 |
| 5.60 | 1.19 | 0.03 |
| 5.70 | 1.11 | −0.18 |
| 5.80 | 0.69 | −0.36 |
| 5.90 | 0.35 | −0.23 |
| 6.00 | 0.43 | 0.35 |
| 6.10 | 1.04 | 1.37 |
| 6.20 | 1.82 | 2.41 |
| 6.30 | 2.08 | 2.78 |
| 6.40 | 1.49 | 2.14 |
| 6.50 | 0.48 | 0.96 |
| 6.60 | −0.37 | −0.09 |
| 6.70 | −0.87 | −0.69 |
| 6.80 | −1.12 | −0.89 |
| 6.90 | −1.24 | −0.85 |
| 7.00 | −1.23 | −0.70 |
| 7.10 | −1.01 | −0.44 |
| 7.20 | −0.55 | −0.05 |
| 7.30 | 0.07 | 0.35 |
| 7.40 | 0.68 | 0.57 |
| 7.50 | 1.09 | 0.49 |
| 7.60 | 1.15 | 0.19 |
| 7.70 | 0.84 | −0.17 |
| 7.80 | 0.30 | −0.41 |
| 7.90 | −0.26 | −0.47 |
| 8.00 | −0.67 | −0.43 |

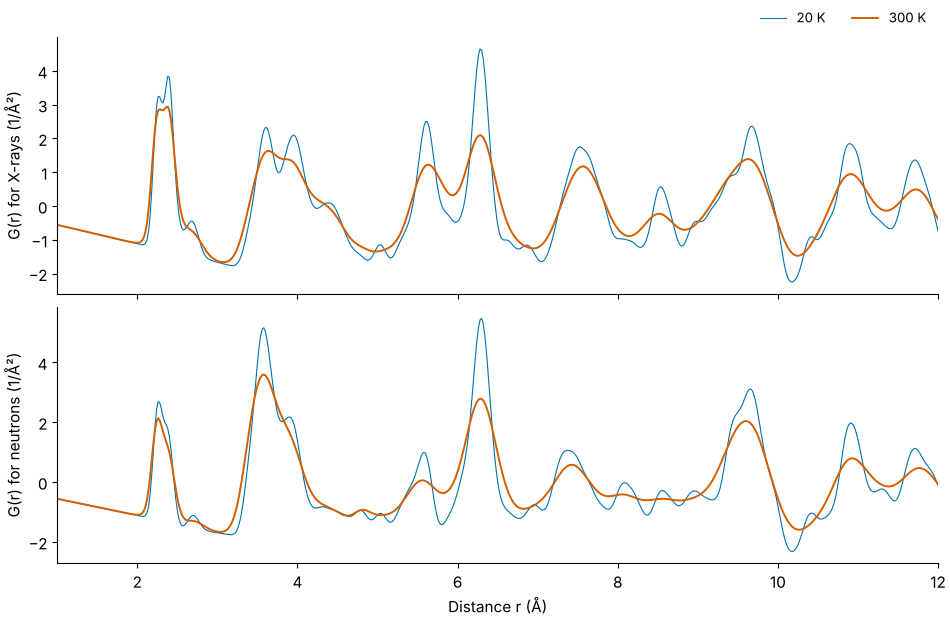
The reduced pair distribution function of S12 at 20 and 300 K, weighted for X-rays and for neutrons. The peaks' widths come from harmonic vibration alone, with no instrument's blur.

#### Kinetic energies and isotopes

An atom's kinetic energy K is half of its share of every mode's energy, and its mean force constant is its mass times its mean square angular frequency. K exceeds the classical 3kT/2 by an amount that, when hot, goes as the force constant over the mass, so among one element's sites the stiffest draws the heavy isotopes most. Modes too soft to count elsewhere are given their classical energy here. For a nominal isotope one unit heavier than the element's mean mass m, whether or not it has one, ln β = (K/kT − 3/2)/(m + 1), to first order in the mass. For the first site below at 300 K that is (43.043/25.852 − 1.5)/(6.94 + 1) = 20.78×10⁻³. Between two phases at equilibrium the difference of their 1000 ln β is the vibrational part of the fractionation, per thousand. In the heaviest elements the nucleus's size matters more.

| Element | Atoms | Nearest neighbour (Å) | K at 20 K (meV) | K at 300 K | K at 600 K | Force constant (N/m) | 1000 ln β at 300 K | At 600 K |
| --- | --- | --- | --- | --- | --- | --- | --- | --- |
| Li | 1 | 2.476 | 21.721 | 43.043 | 79.732 | 24 | 20.78 | 5.30 |
| Li | 1 | 2.492 | 22.901 | 43.408 | 79.920 | 26 | 22.56 | 5.76 |
| Cl | 1 | 2.314 | 18.155 | 41.996 | 79.195 | 93 | 3.42 | 0.87 |
| Cl | 1 | 2.424 | 16.652 | 41.470 | 78.923 | 77 | 2.86 | 0.73 |
| Cl | 1 | 2.400 | 14.801 | 41.040 | 78.705 | 65 | 2.40 | 0.61 |
| Cl | 1 | 2.338 | 18.505 | 42.160 | 79.280 | 98 | 3.59 | 0.91 |
| Cl | 1 | 2.271 | 17.228 | 41.808 | 79.101 | 87 | 3.22 | 0.82 |
| Cl | 1 | 2.251 | 15.001 | 41.332 | 78.861 | 74 | 2.71 | 0.69 |
| Cl | 1 | 2.374 | 16.508 | 41.493 | 78.937 | 78 | 2.88 | 0.73 |
| Cl | 1 | 2.225 | 15.799 | 41.757 | 79.084 | 87 | 3.16 | 0.81 |
| Cl | 1 | 2.218 | 16.175 | 41.845 | 79.129 | 89 | 3.25 | 0.83 |
| Cl | 1 | 2.267 | 15.157 | 41.300 | 78.843 | 73 | 2.68 | 0.68 |
| Cl | 1 | 2.243 | 14.997 | 41.377 | 78.885 | 75 | 2.76 | 0.71 |
| Cl | 1 | 2.267 | 16.962 | 41.489 | 78.931 | 78 | 2.88 | 0.73 |
| Cr | 1 | 2.374 | 17.285 | 41.968 | 79.187 | 136 | 2.33 | 0.60 |
| Cr | 1 | 2.400 | 17.381 | 41.970 | 79.187 | 135 | 2.33 | 0.60 |
| Cu | 1 | 2.267 | 8.668 | 39.712 | 78.028 | 48 | 0.56 | 0.14 |
| Cu | 1 | 2.326 | 8.461 | 39.615 | 77.978 | 43 | 0.50 | 0.13 |
| Ga | 1 | 2.218 | 17.548 | 42.344 | 79.389 | 205 | 1.95 | 0.50 |
| Ga | 1 | 2.243 | 17.147 | 42.189 | 79.307 | 195 | 1.87 | 0.48 |

### Limits

As a test, six supercells were drawn from the harmonic phonons' own distribution of displacements, with zero-point motion. This is the rms force that the harmonic constants miss in them, as a share of the whole, at the first of 100, 300 and 600 K where it passes 40%. The test's supercell is smaller than the phonons', and has harmonic constants of its own. A large share need not shift an element's mean frequency much.

| T (K) | All atoms of S12 | Li | Cl | Cr | Cu | Ga |
| --- | --- | --- | --- | --- | --- | --- |
| 100 | 25% | 34% | 25% | 18% | 44% | 17% |
| 300 | 44% | 56% | 44% | 27% | 72% | 29% |

The motion is harmonic, so the peaks are symmetric. These values have no error bar of their own. The potential has no spins, so magnetic order, its heat capacity and its coupling to the lattice are left out. In S12 44% of the rms force at 300 K isn't harmonic, so its values at that temperature and above are rough. For Cu in S12 44% of the rms force isn't harmonic at 100 K, so that element's motion is rough from there. No separate long-range electric term is added to the phonons, so the splitting of longitudinal from transverse optical modes is missing at Γ and rough near it.

## Optical properties of LiCrGaCuCl6 in polymorph S12

It is one ordered structure, in space group P1.

#### Set-up

The cell has 20 atoms, and these vectors in Å, which fix the axes x, y and z and all fractional coordinates: a₁ = (6.2010, 0.1068, -0.0566); a₂ = (2.9948, 5.5430, -0.0741); a₃ = (0.4180, 0.5644, 13.1284). The ground state is that of r²SCAN+rVV10 in VASP, at 600 eV on a 4×4×2 mesh, with 166 valence electrons. A Hubbard U − J of 1.3 eV on the d shell of Cr is added, as calculated in VASP for this composition, chosen within the range tried to match half of HSE06's gap, and the structure is kept as it was relaxed, without a U and with the relaxation's own spins. The spins are parallel, as in the relaxation, which need not be the lowest order.

```
       N       E                     dE             d eps       ncg     rms          rms(c)
DAV:   1     0.260355462344E+04    0.26036E+04   -0.77319E+04  9264   0.181E+03
DAV:   2     0.305526786371E+03   -0.22980E+04   -0.22033E+04 12920   0.777E+02
DAV:   3    -0.178301963345E+03   -0.48383E+03   -0.46550E+03 15604   0.364E+02
DAV:   4    -0.224979871789E+03   -0.46678E+02   -0.45267E+02 16112   0.117E+02
DAV:   5    -0.227842452412E+03   -0.28626E+01   -0.27545E+01 16000   0.328E+01
DAV:   6    -0.228159208903E+03   -0.31676E+00   -0.30756E+00 16184   0.873E+00    0.302E+01
DAV:   7    -0.176877121120E+03    0.51282E+02   -0.76405E+01 14368   0.711E+01    0.190E+01
DAV:   8    -0.178283622014E+03   -0.14065E+01   -0.57201E+00 16800   0.191E+01    0.142E+01
DAV:   9    -0.178552842946E+03   -0.26922E+00   -0.20639E+00 16296   0.143E+01    0.686E+00
DAV:  10    -0.178493426581E+03    0.59416E-01   -0.10534E+00 16368   0.908E+00    0.385E+00
DAV:  11    -0.178589395866E+03   -0.95969E-01   -0.29063E-01 15960   0.434E+00    0.233E+00
DAV:  12    -0.178593992126E+03   -0.45963E-02   -0.62782E-02 15392   0.173E+00    0.209E+00
DAV:  13    -0.178582827353E+03    0.11165E-01   -0.34775E-02 14896   0.140E+00    0.145E+00
DAV:  14    -0.178577895146E+03    0.49322E-02   -0.39747E-02 15544   0.131E+00    0.950E-01
DAV:  15    -0.178575354312E+03    0.25408E-02   -0.13432E-02 15824   0.925E-01    0.595E-01
DAV:  16    -0.178574308927E+03    0.10454E-02   -0.84279E-03 16336   0.547E-01    0.343E-01
DAV:  17    -0.178573631694E+03    0.67723E-03   -0.16914E-03 15824   0.506E-01    0.193E-01
DAV:  18    -0.178574131178E+03   -0.49948E-03   -0.17777E-03 13792   0.334E-01    0.200E-01
DAV:  19    -0.178574069576E+03    0.61602E-04   -0.32711E-04 15408   0.138E-01    0.218E-01
DAV:  20    -0.178574004707E+03    0.64869E-04   -0.11589E-04 13888   0.650E-02    0.209E-01
DAV:  21    -0.178574015821E+03   -0.11114E-04   -0.57365E-05 11576   0.386E-02    0.243E-01
DAV:  22    -0.178573897393E+03    0.11843E-03   -0.92497E-05 12520   0.137E-01    0.116E-01
DAV:  23    -0.178573861684E+03    0.35709E-04   -0.88684E-05 12712   0.934E-02    0.696E-02
DAV:  24    -0.178573848140E+03    0.13544E-04   -0.32582E-05  9792   0.349E-02    0.549E-02
DAV:  25    -0.178573831140E+03    0.17001E-04   -0.53980E-06  7152   0.368E-02    0.381E-02
DAV:  26    -0.178573805235E+03    0.25905E-04   -0.86398E-06  7528   0.484E-02    0.387E-02
DAV:  27    -0.178573805261E+03   -0.26259E-07   -0.64860E-06  7152   0.427E-02
   1 F= -.17857381E+03 E0= -.17857381E+03  d E =-.308885E-46  mag=     7.9999
```

Its density was then held while many empty bands were found on other meshes. ε₂ is the sum of the squared dipoles of all the vertical transitions at each energy, integrated by tetrahedra, and ε₁ follows from it by the Kramers–Kronig relation. This treats electrons and holes as independent, so it has no excitons, no local fields and no transitions that need a phonon. These are the optical run's main settings.

```
ENCUT = 600
NBANDS = 223
ISMEAR = -5
SIGMA = 0.03
ISPIN = 2
LDAU = True
LDAUL = -1 -1 2 -1 -1
LDAUU = 0.0 0.0 1.3 0.0 0.0
METAGGA = R2SCAN
LUSE_VDW = True
BPARAM = 11.95
CPARAM = 0.0093
ICHARG = 11
LOPTICS = True
OMEGAMAX = 120
NEDOS = 12001
CSHIFT = 1e-06
```

#### Convergence

On the 4×4×1 mesh VASP's real part begins with the static tensor:

```
  frequency dependent      REAL DIELECTRIC FUNCTION (independent particle, no local field effects) density-density
     E(ev)        X           Y           Z          XY          YZ          ZX
    0.000000    3.802859    3.813394    3.706610    0.001186    0.026372    0.033075
```

On the 5×5×2 mesh VASP's real part begins with the static tensor:

```
  frequency dependent      REAL DIELECTRIC FUNCTION (independent particle, no local field effects) density-density
     E(ev)        X           Y           Z          XY          YZ          ZX
    0.000000    3.797226    3.809974    3.724268    0.000731    0.027274    0.034154
```

| Mesh | Distinct points | Bands | Complete to (eV) | Least direct gap (eV) | ε₁(0) along x | Along y | Along z | Mean |
| --- | --- | --- | --- | --- | --- | --- | --- | --- |
| 4×4×1 | 10 | 224 | 22.55 | 1.475 | 3.803 | 3.813 | 3.707 | 3.774 |
| 5×5×2 | 26 | 224 | 22.55 | 1.464 | 3.797 | 3.810 | 3.724 | 3.777 |

A run is complete up to its top band's lowest level, measured from the valence top. VASP rounds the number of bands up to suit its processors, so two meshes can have unlike numbers. The finer mesh is the one used from here on. As a check, the static limit was also summed directly from the dipoles at the mesh's points, as ε = 1 + (8π e²/V) Σ w r²/ΔE, where r² is the squared dipole as a mean over x, y and z, with e² = 14.400 eV Å, V = 447.35 Å³ and w each point's weight with its spins. That gives 3.774, against 3.777 from VASP. Up to 20 eV, where both runs are complete, this sum is 3.693 on the coarser mesh and 3.702 on the finer. The table shows how this sum and the oscillator strengths build up with the transitions' energy.

| Up to (eV) | ε₁(0) so far | Electrons' worth of strength |
| --- | --- | --- |
| 2 | 1.038 | 0.04 |
| 3 | 1.158 | 0.30 |
| 4 | 1.290 | 0.82 |
| 5 | 1.483 | 2.14 |
| 6 | 1.663 | 4.00 |
| 7 | 1.905 | 7.35 |
| 8 | 2.204 | 12.81 |
| 9 | 2.447 | 18.51 |
| 10 | 2.705 | 26.08 |
| 12 | 3.133 | 42.78 |
| 14 | 3.429 | 58.79 |
| 16 | 3.574 | 69.21 |
| 18 | 3.652 | 76.44 |
| 20 | 3.702 | 82.20 |
| 22 | 3.733 | 86.62 |
| 24 | 3.750 | 89.54 |
| 26 | 3.758 | 91.25 |
| 28 | 3.762 | 92.11 |
| 30 | 3.763 | 92.38 |
| all | 3.774 | 99.93 |

A complete set of bands would give about the cell's 166 electrons, so 66 are missing, all in transitions above 22.55 eV. One electron's strength at the energy ΔE adds (4π e² ħ²/mV)/ΔE² = 3.08 eV²/ΔE² to the static permittivity. So the permittivity here is too low, by at most 66 × 3.08/22.55² = 0.40, and by less as far as those transitions lie higher.

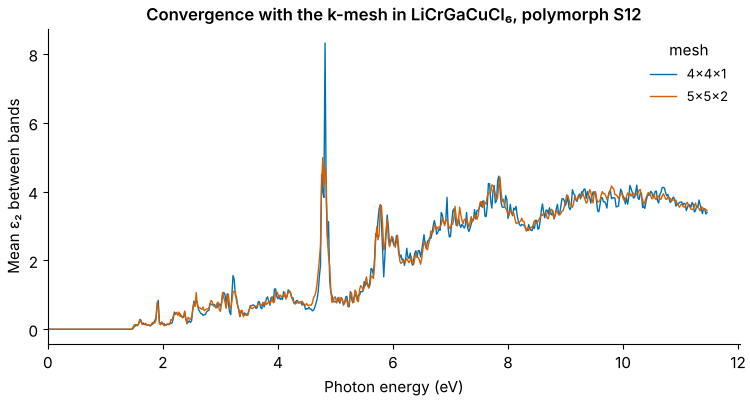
The mean ε₂ of transitions between bands on each k-mesh, as calculated, with no shift and no further smoothing.

#### The gap

The band edges were sought on the finer mesh and in a further run at the held density, at Γ and at the points where the band edges lay without a U. These are VASP's levels in eV round the gap, where the edges and the least direct gap lie.

```
 spin component 1
 k-point     2 :       0.0000    0.0000    0.0000
  band No.  band energies     occupation
     86       2.8868      1.00000
     87       3.0023      1.00000
     88       4.5031      0.00000
     89       4.6004      0.00000
 spin component 1
 k-point    19 :       0.4000    0.2000    0.5000
  band No.  band energies     occupation
     86       2.7989      1.00000
     87       2.8785      1.00000
     88       4.4187      0.00000
     89       4.5430      0.00000
 spin component 1
 k-point     1 :       0.0000    0.2000    0.5000
  band No.  band energies     occupation
     86       2.7825      1.00000
     87       2.9966      1.00000
     88       4.4610      0.00000
     89       4.6103      0.00000
```

So r²SCAN+rVV10+U has the valence top at Γ, spin 1 and the conduction bottom at (0.4, 0.2, 0.5), spin 1, and its gap is 4.4187 − 3.0023 = 1.416 eV. The least direct gap is 1.464 eV, at (0, 0.2, 0.5), spin 1.

A semilocal functional tends to make gaps too narrow, so the levels were calculated again in the hybrid HSE06, with no U. A gap needs fewer k-points than a spectrum does. It was run at 500 eV on a 3×3×1 mesh, with the points where the band edges lay without a U added at no weight where the mesh lacks them. r²SCAN+U was run first with the same settings and no rVV10, to give the starting orbitals and a gap to compare with.

```
 spin component 1
 k-point     1 :       0.0000    0.0000    0.0000
  band No.  band energies     occupation
     86       2.9041      1.00000
     87       3.0150      1.00000
     88       4.5165      0.00000
     89       4.6123      0.00000
 k-point     2 :       0.3333    0.0000    0.0000
  band No.  band energies     occupation
     86       2.7879      1.00000
     87       2.9036      1.00000
     88       4.4838      0.00000
     89       4.5317      0.00000
 k-point     3 :       0.0000    0.3333    0.0000
  band No.  band energies     occupation
     86       2.7311      1.00000
     87       2.9992      1.00000
     88       4.4806      0.00000
     89       4.5952      0.00000
 k-point     4 :       0.3333    0.3333    0.0000
  band No.  band energies     occupation
     86       2.8020      1.00000
     87       2.8799      1.00000
     88       4.4846      0.00000
     89       4.5330      0.00000
 k-point     5 :      -0.3333    0.3333    0.0000
  band No.  band energies     occupation
     86       2.8075      1.00000
     87       2.8895      1.00000
     88       4.4973      0.00000
     89       4.5862      0.00000
 k-point     6 :       0.5000    0.2500    0.5000
  band No.  band energies     occupation
     86       2.8134      1.00000
     87       2.8557      1.00000
     88       4.4435      0.00000
     89       4.5739      0.00000
 spin component 2
 k-point     1 :       0.0000    0.0000    0.0000
  band No.  band energies     occupation
     78       2.6513      1.00000
     79       2.7312      1.00000
     80       5.2604      0.00000
     81       6.3878      0.00000
 k-point     2 :       0.3333    0.0000    0.0000
  band No.  band energies     occupation
     78       2.5782      1.00000
     79       2.6471      1.00000
     80       5.5769      0.00000
     81       6.0350      0.00000
 k-point     3 :       0.0000    0.3333    0.0000
  band No.  band energies     occupation
     78       2.6001      1.00000
     79       2.7235      1.00000
     80       5.5279      0.00000
     81       6.1039      0.00000
 k-point     4 :       0.3333    0.3333    0.0000
  band No.  band energies     occupation
     78       2.5582      1.00000
     79       2.6314      1.00000
     80       5.5565      0.00000
     81       6.0918      0.00000
 k-point     5 :      -0.3333    0.3333    0.0000
  band No.  band energies     occupation
     78       2.5769      1.00000
     79       2.6264      1.00000
     80       5.4999      0.00000
     81       5.9913      0.00000
 k-point     6 :       0.5000    0.2500    0.5000
  band No.  band energies     occupation
     78       2.5367      1.00000
     79       2.5954      1.00000
     80       5.5317      0.00000
     81       6.0369      0.00000
```

Its gap is 4.4435 − 3.0150 = 1.429 eV, and its least direct gap among these few points 1.481 eV. The hybrid then took these settings and cycles.

```
ENCUT = 500
NBANDS = 96
ISPIN = 2
GGA = PE
LHFCALC = True
HFSCREEN = 0.20787
PRECFOCK = Fast
```

```
       N       E                     dE             d eps       ncg     rms          rms(c)
DAV:   1    -0.106551705672E+03   -0.10655E+03   -0.24862E+00  4224   0.248E+01    0.337E+00
DAV:   2    -0.106593326355E+03   -0.41621E-01   -0.62935E-01  3568   0.782E+00    0.350E+00
DAV:   3    -0.106593413955E+03   -0.87600E-04   -0.10599E-01  4416   0.374E+00    0.332E+00
DAV:   4    -0.106593933682E+03   -0.51973E-03   -0.15257E-02  3728   0.112E+00    0.267E+00
DAV:   5    -0.106593592877E+03    0.34081E-03   -0.23707E-03  2472   0.452E-01    0.207E+00
DAV:   6    -0.106593327442E+03    0.26543E-03   -0.60318E-04  1768   0.349E-01    0.156E+00
DAV:   7    -0.106593194184E+03    0.13326E-03   -0.55621E-04  1680   0.343E-01
   1 F= -.10659319E+03 E0= -.10659319E+03  d E =-.356827E-18  mag=     8.0000
```

These are its levels at every point that was run.

```
 spin component 1
 k-point     1 :       0.0000    0.0000    0.0000
  band No.  band energies     occupation
     86       1.8965      1.00000
     87       2.0580      1.00000
     88       5.1253      0.00000
     89       5.1926      0.00000
 k-point     2 :       0.3333    0.0000    0.0000
  band No.  band energies     occupation
     86       1.7820      1.00000
     87       1.9260      1.00000
     88       5.0663      0.00000
     89       5.1302      0.00000
 k-point     3 :       0.0000    0.3333    0.0000
  band No.  band energies     occupation
     86       1.7111      1.00000
     87       2.0134      1.00000
     88       5.0690      0.00000
     89       5.1951      0.00000
 k-point     4 :       0.3333    0.3333    0.0000
  band No.  band energies     occupation
     86       1.7963      1.00000
     87       1.9008      1.00000
     88       5.0608      0.00000
     89       5.1415      0.00000
 k-point     5 :      -0.3333    0.3333    0.0000
  band No.  band energies     occupation
     86       1.8258      1.00000
     87       1.8979      1.00000
     88       5.0930      0.00000
     89       5.1869      0.00000
 k-point     6 :       0.5000    0.2500    0.5000
  band No.  band energies     occupation
     86       1.8164      1.00000
     87       1.8814      1.00000
     88       5.0203      0.00000
     89       5.1787      0.00000
 spin component 2
 k-point     1 :       0.0000    0.0000    0.0000
  band No.  band energies     occupation
     78       1.5268      1.00000
     79       1.6165      1.00000
     80       5.5600      0.00000
     81       6.6988      0.00000
 k-point     2 :       0.3333    0.0000    0.0000
  band No.  band energies     occupation
     78       1.4146      1.00000
     79       1.5136      1.00000
     80       5.9070      0.00000
     81       6.3320      0.00000
 k-point     3 :       0.0000    0.3333    0.0000
  band No.  band energies     occupation
     78       1.4454      1.00000
     79       1.5877      1.00000
     80       5.8545      0.00000
     81       6.4221      0.00000
 k-point     4 :       0.3333    0.3333    0.0000
  band No.  band energies     occupation
     78       1.3842      1.00000
     79       1.4836      1.00000
     80       5.8864      0.00000
     81       6.3895      0.00000
 k-point     5 :      -0.3333    0.3333    0.0000
  band No.  band energies     occupation
     78       1.4112      1.00000
     79       1.4552      1.00000
     80       5.8253      0.00000
     81       6.2995      0.00000
 k-point     6 :       0.5000    0.2500    0.5000
  band No.  band energies     occupation
     78       1.3613      1.00000
     79       1.4322      1.00000
     80       5.8566      0.00000
     81       6.3364      0.00000
```

The valence top lies at Γ in spin 1 and the conduction bottom at (0.5, 0.25, 0.5) in spin 1, so the gap is 5.0203 − 2.0580 = 2.962 eV. Among these points the least direct gap is 3.056 eV, at (0, 0.333, 0). At the same settings the hybrid thus changes the gap by +1.534 eV. Those settings, with no rVV10, a lower cutoff and fewer points, take the gap from r²SCAN+rVV10+U's 1.416 to 1.429 eV, which no error bar here covers. Against the gap of the spectrum's own bands, HSE06's lies 2.9623 − 1.4164 = 1.5459 eV higher. Moving all their empty levels up by that puts their least direct gap at 1.464 + 1.546 = 3.01 eV.

HSE06's gap in this composition was used in choosing U, so the two gaps aren't independent.

These are the gaps within each spin, from the levels of those two runs.

| Spin | r²SCAN+U (eV) | HSE06 (eV) | Change |
| --- | --- | --- | --- |
| 1 | 1.428 | 2.962 | +1.534 |
| 2 | 2.529 | 3.943 | +1.414 |

For an error bar both were run again on a 2×2×1 mesh. First r²SCAN+U, then HSE06:

```
 spin component 1
 k-point     1 :       0.0000    0.0000    0.0000
  band No.  band energies     occupation
     86       2.9050      1.00000
     87       3.0161      1.00000
     88       4.5171      0.00000
     89       4.6125      0.00000
 spin component 1
 k-point     5 :       0.5000    0.2500    0.5000
  band No.  band energies     occupation
     86       2.8142      1.00000
     87       2.8568      1.00000
     88       4.4438      0.00000
     89       4.5744      0.00000
```

```
 spin component 1
 k-point     1 :       0.0000    0.0000    0.0000
  band No.  band energies     occupation
     86       1.8971      1.00000
     87       2.0576      1.00000
     88       5.1266      0.00000
     89       5.1934      0.00000
 spin component 1
 k-point     5 :       0.5000    0.2500    0.5000
  band No.  band energies     occupation
     86       1.8176      1.00000
     87       1.8831      1.00000
     88       5.0206      0.00000
     89       5.1795      0.00000
```

Here the gaps are 4.4438 − 3.0161 = 1.428 eV and 5.0206 − 2.0576 = 2.963 eV, so the hybrid's change is +1.535 eV. HSE06's gaps on the two meshes differ by |2.9623 − 2.9630| = 0.0007 eV.

Spin–orbit coupling was left out, since without a U no p, d or f shell of arsenic or a heavier element makes up 5% of either band edge.

#### Which transitions are allowed

A transition's oscillator strength along an axis is f = ΔE |r|² / (ħ²/2m), with r the dipole between its two states, read from VASP's file WAVEDER. It is added up over degenerate levels, for one spin. ħ²/2m is 3.810 eV Å². Here and below, physical constants are CODATA's. V1 is the highest filled band and C1 the lowest empty one. Here a transition counts as allowed if f reaches 0.05 along some axis, as forbidden if it stays under 0.001, and as weak in between. These are the lowest at the points of the further run, among those from at most the 11 highest filled bands to at most the 7 lowest empty ones, with r²SCAN+rVV10+U's own energies.

At (0, 0.2, 0.5):

| ΔE (eV) | Spin | From | To | r² along x, y, z (Å²) | f along x | f along y | f along z | Kind |
| --- | --- | --- | --- | --- | --- | --- | --- | --- |
| 1.464 | 1 | V1 (Cr d 44%, Cu d 41% and Cl p 13%) | C1 (Cr d 86%) | 0.0079, 0.0462, 0.0175 | 0.0031 | 0.0178 | 0.0067 | weak |
| 1.614 | 1 | V1 (Cr d 44%, Cu d 41% and Cl p 13%) | C2 (Cr d 83% and Cl p 13%) | 0.0531, 0.0067, 0.0012 | 0.0225 | 0.0029 | 0.0005 | weak |
| 1.679 | 1 | V2 (Cr d 49%, Cu d 39% and Cl p 11%) | C1 (Cr d 86%) | 0.0107, 0.0334, 0.0019 | 0.0047 | 0.0147 | 0.0008 | weak |
| 1.766 | 1 | V3 (Cu d 82%) | C1 (Cr d 86%) | 0.0042, 0.0149, 0.0036 | 0.0019 | 0.0069 | 0.0017 | weak |
| 1.828 | 1 | V2 (Cr d 49%, Cu d 39% and Cl p 11%) | C2 (Cr d 83% and Cl p 13%) | 0.0010, 0.0017, 0.0071 | 0.0005 | 0.0008 | 0.0034 | weak |
| 1.915 | 1 | V3 (Cu d 82%) | C2 (Cr d 83% and Cl p 13%) | 0.1056, 0.0084, 0.0211 | 0.0531 | 0.0042 | 0.0106 | allowed |
| 1.967 | 1 | V4 (Cu d 72% and Cr d 18%) | C1 (Cr d 86%) | 0.0047, 0.0205, 0.0090 | 0.0024 | 0.0106 | 0.0047 | weak |
| 2.021 | 1 | V5 (Cu d 80% and Cr d 11%) | C1 (Cr d 86%) | 0.0006, 0.0051, 0.0002 | 0.0003 | 0.0027 | 0.0001 | weak |
| 2.116 | 1 | V4 (Cu d 72% and Cr d 18%) | C2 (Cr d 83% and Cl p 13%) | 0.0203, 0.0055, 0.0023 | 0.0113 | 0.0030 | 0.0013 | weak |
| 2.170 | 1 | V5 (Cu d 80% and Cr d 11%) | C2 (Cr d 83% and Cl p 13%) | 0.0001, 0.0024, 0.0003 | 0.0001 | 0.0014 | 0.0002 | weak |
| 2.201 | 1 | V6 (Cu d 93%) | C1 (Cr d 86%) | 0.0033, 0.0251, 0.0096 | 0.0019 | 0.0145 | 0.0056 | weak |
| 2.229 | 1 | V7 (Cu d 83% and Cr d 11%) | C1 (Cr d 86%) | 0.0136, 0.0340, 0.0030 | 0.0080 | 0.0199 | 0.0018 | weak |

At Γ:

| ΔE (eV) | Spin | From | To | r² along x, y, z (Å²) | f along x | f along y | f along z | Kind |
| --- | --- | --- | --- | --- | --- | --- | --- | --- |
| 1.501 | 1 | V1 (Cr d 50%, Cu d 34% and Cl p 15%) | C1 (Cr d 88%) | 0.0041, 0.0008, 0.0045 | 0.0016 | 0.0003 | 0.0018 | weak |
| 1.598 | 1 | V1 (Cr d 50%, Cu d 34% and Cl p 15%) | C2 (Cr d 81% and Cl p 14%) | 0.0001, 0.0516, 0.0000 | 0.0000 | 0.0217 | 0.0000 | weak |
| 1.616 | 1 | V2 (Cu d 48%, Cr d 38% and Cl p 11%) | C1 (Cr d 88%) | 0.0010, 0.0097, 0.0002 | 0.0004 | 0.0041 | 0.0001 | weak |
| 1.714 | 1 | V2 (Cu d 48%, Cr d 38% and Cl p 11%) | C2 (Cr d 81% and Cl p 14%) | 0.0190, 0.0052, 0.0123 | 0.0086 | 0.0024 | 0.0055 | weak |
| 1.814 | 1 | V3 (Cu d 82%) | C1 (Cr d 88%) | 0.0001, 0.0035, 0.0010 | 0.0000 | 0.0017 | 0.0005 | weak |
| 1.911 | 1 | V3 (Cu d 82%) | C2 (Cr d 81% and Cl p 14%) | 0.0862, 0.0007, 0.0180 | 0.0432 | 0.0004 | 0.0090 | weak |
| 1.982 | 1 | V4 (Cu d 81%) | C1 (Cr d 88%) | 0.0014, 0.0036, 0.0000 | 0.0007 | 0.0019 | 0.0000 | weak |
| 2.004 | 1 | V5 (Cu d 70% and Cr d 20%) | C1 (Cr d 88%) | 0.0000, 0.0157, 0.0004 | 0.0000 | 0.0082 | 0.0002 | weak |
| 2.079 | 1 | V4 (Cu d 81%) | C2 (Cr d 81% and Cl p 14%) | 0.0123, 0.0009, 0.0029 | 0.0067 | 0.0005 | 0.0016 | weak |
| 2.101 | 1 | V5 (Cu d 70% and Cr d 20%) | C2 (Cr d 81% and Cl p 14%) | 0.0301, 0.0000, 0.0003 | 0.0166 | 0.0000 | 0.0001 | weak |
| 2.231 | 1 | V6 (Cu d 93%) | C1 (Cr d 88%) | 0.0006, 0.0366, 0.0000 | 0.0003 | 0.0214 | 0.0000 | weak |
| 2.237 | 1 | V1 (Cr d 50%, Cu d 34% and Cl p 15%) | C3 (Ga s 71% and Cl p 15%) | 0.0014, 0.1656, 0.0000 | 0.0008 | 0.0972 | 0.0000 | allowed |

At (0.5, 0.25, 0.5):

| ΔE (eV) | Spin | From | To | r² along x, y, z (Å²) | f along x | f along y | f along z | Kind |
| --- | --- | --- | --- | --- | --- | --- | --- | --- |
| 1.584 | 1 | V1 (Cr d 56%, Cu d 29% and Cl p 14%) | C1 (Cr d 85%) | 0.0001, 0.0552, 0.0020 | 0.0000 | 0.0229 | 0.0008 | weak |
| 1.630 | 1 | V2 (Cr d 50%, Cu d 37% and Cl p 11%) | C1 (Cr d 85%) | 0.0220, 0.0039, 0.0044 | 0.0094 | 0.0017 | 0.0019 | weak |
| 1.718 | 1 | V1 (Cr d 56%, Cu d 29% and Cl p 14%) | C2 (Cr d 86% and Cl p 11%) | 0.0094, 0.0004, 0.0060 | 0.0043 | 0.0002 | 0.0027 | weak |
| 1.763 | 1 | V2 (Cr d 50%, Cu d 37% and Cl p 11%) | C2 (Cr d 86% and Cl p 11%) | 0.0012, 0.0166, 0.0031 | 0.0006 | 0.0077 | 0.0014 | weak |
| 1.908 | 1 | V3 (Cu d 87%) | C1 (Cr d 85%) | 0.0544, 0.0002, 0.0404 | 0.0272 | 0.0001 | 0.0202 | weak |
| 1.956 | 1 | V4 (Cu d 73% and Cr d 18%) | C1 (Cr d 85%) | 0.0011, 0.0028, 0.0184 | 0.0006 | 0.0014 | 0.0094 | weak |
| 1.994 | 1 | V5 (Cu d 83%) | C1 (Cr d 85%) | 0.0112, 0.0022, 0.0010 | 0.0058 | 0.0011 | 0.0005 | weak |
| 2.041 | 1 | V3 (Cu d 87%) | C2 (Cr d 86% and Cl p 11%) | 0.0019, 0.0193, 0.0032 | 0.0010 | 0.0103 | 0.0017 | weak |
| 2.089 | 1 | V4 (Cu d 73% and Cr d 18%) | C2 (Cr d 86% and Cl p 11%) | 0.0004, 0.0019, 0.0021 | 0.0002 | 0.0010 | 0.0011 | weak |
| 2.098 | 1 | V6 (Cu d 90%) | C1 (Cr d 85%) | 0.0398, 0.0005, 0.0186 | 0.0219 | 0.0003 | 0.0102 | weak |
| 2.127 | 1 | V5 (Cu d 83%) | C2 (Cr d 86% and Cl p 11%) | 0.0034, 0.0007, 0.0029 | 0.0019 | 0.0004 | 0.0016 | weak |
| 2.157 | 1 | V7 (Cu d 68% and Cr d 24%) | C1 (Cr d 85%) | 0.0028, 0.0273, 0.0020 | 0.0016 | 0.0154 | 0.0011 | weak |

The lowest transition, at (0, 0.2, 0.5), goes from Cr d 44%, Cu d 41% and Cl p 13% to Cr d 86%. It is weak, with f = 0.018 along y. The lowest allowed one at the points listed lies 0.451 eV higher, at (0, 0.2, 0.5).

#### The spectrum

These are rows of VASP's imaginary part, every 0.1 eV and then every 0.5, on the 5×5×2 mesh, from just under the gap, before any shift.

```
  frequency dependent IMAGINARY DIELECTRIC FUNCTION (independent particle, no local field effects) density-density
     E(ev)      X         Y         Z        XY        YZ        ZX
    1.200000    0.000000    0.000000    0.000000    0.000000    0.000000    0.000000
    1.300000    0.000000    0.000000    0.000000    0.000000    0.000000    0.000000
    1.400000    0.000000    0.000000    0.000000    0.000000    0.000000    0.000000
    1.500000    0.038756    0.287212    0.067269   -0.029309    0.025231    0.019115
    1.600000    0.433960    0.408358    0.052067    0.015793   -0.018399   -0.041760
    1.700000    0.125529    0.301995    0.064472   -0.037994   -0.018400    0.026096
    1.800000    0.253554    0.107648    0.093702   -0.007348   -0.013243    0.074116
    1.900000    1.893752    0.143517    0.524298    0.001877   -0.010618    0.869849
    2.000000    0.156796    0.234915    0.110086   -0.030074   -0.010877    0.037135
    2.100000    0.138282    0.181821    0.085962   -0.017313    0.014428   -0.018508
    2.200000    0.268388    0.735271    0.319929   -0.012219    0.078380    0.044758
    2.300000    0.351508    0.320602    0.326774    0.000818    0.019268    0.112827
    2.400000    0.177614    0.207385    0.397412    0.007798    0.049097    0.153528
    2.500000    0.112896    0.586656    0.345908    0.002420    0.026848   -0.096035
    2.600000    0.444048    0.653199    0.966670    0.029819    0.027545   -0.022712
    2.700000    0.409398    0.630231    1.007083    0.015078    0.046655   -0.060615
    2.800000    0.423399    0.648174    0.764270   -0.080933    0.139092    0.024242
    2.900000    0.471536    0.984031    0.643772   -0.102460    0.043738   -0.071514
    3.000000    0.407076    0.704075    0.429261   -0.108142    0.202838   -0.045304
    3.100000    0.478719    0.643576    0.452505   -0.008486    0.143650    0.029978
    3.200000    0.423215    0.661252    1.275002    0.006896   -0.010256   -0.142139
    3.300000    0.413812    0.455061    1.231925    0.023201   -0.032075    0.061337
    3.400000    0.440436    0.233819    0.470234    0.000907    0.052870   -0.075715
    3.500000    0.505487    0.499798    0.631703    0.008096    0.082495   -0.055393
    3.600000    0.537097    0.498219    0.876827    0.076697    0.070308   -0.145329
    3.700000    0.517980    0.854390    0.780717    0.146707    0.193676    0.003458
    3.800000    0.542843    0.779287    0.790018   -0.021699    0.088049   -0.014612
    3.900000    0.973974    1.085110    0.894304    0.099091   -0.105775   -0.070779
    4.000000    1.204196    1.207467    0.704073    0.160852   -0.029300    0.028316
    4.100000    0.997165    1.162044    0.618526   -0.011471   -0.064744    0.137576
    4.200000    1.055868    1.178071    1.187666    0.193681   -0.128341   -0.153633
    4.300000    0.684004    0.761042    0.768111    0.110702   -0.087385   -0.006172
    4.400000    0.704808    0.806075    0.819606    0.043204   -0.034213   -0.063645
    4.500000    0.712913    0.757514    0.825662    0.050377    0.029980   -0.112633
    4.600000    0.507309    0.484348    1.288836    0.050882    0.042413   -0.096980
    4.700000    0.636410    0.702871    3.479709   -0.005275    0.248596   -0.117439
    4.800000    0.996057    1.032431    9.725326   -0.090929    0.879885   -0.551096
    4.900000    1.065134    0.892281    3.844417   -0.036668    0.370955   -0.034810
    5.000000    1.189626    0.900565    0.842584    0.007452    0.066519    0.303229
    5.100000    1.187870    0.912354    0.654324   -0.035070    0.059415   -0.116254
    5.200000    0.819965    1.002555    0.603895    0.015151    0.001925    0.039599
    5.300000    0.801723    0.847745    0.649818   -0.005806    0.010271    0.033288
    5.400000    1.049389    0.802447    0.416362    0.015621   -0.043463    0.107341
    5.500000    1.647894    1.116246    0.836596    0.038650   -0.024936    0.101057
    5.600000    1.538526    1.443738    0.773960   -0.195122   -0.164099    0.147551
    5.700000    3.883048    2.586575    1.455243   -0.725900   -0.208848   -0.066562
    5.800000    5.586206    3.855001    1.175919   -0.468793   -0.150570    0.086638
    5.900000    4.063563    5.158223    0.998993    0.946921   -0.164828    0.027699
    6.000000    3.431691    3.277888    1.317816    0.287548   -0.042785   -0.040341
    6.100000    2.768896    2.979577    1.304520   -0.048407   -0.094177   -0.126063
    6.200000    2.203833    2.152251    1.500823   -0.039450   -0.085470   -0.253641
    6.300000    2.073496    2.507680    1.408625    0.064039   -0.053786   -0.089115
    6.400000    2.536668    2.424335    1.994119    0.095882    0.019103    0.028572
    6.500000    2.375097    2.100852    1.712635    0.097010    0.000444    0.116455
    6.600000    2.527932    2.459180    1.871304    0.198272   -0.132310    0.146269
    6.700000    3.106759    2.630258    2.696060   -0.027951   -0.148382    0.380886
    6.800000    3.033944    3.012728    2.768871   -0.077202    0.011231    0.169275
    6.900000    3.253425    2.952754    2.808515   -0.050651   -0.002318    0.146945
    7.000000    2.939791    3.197231    2.597232    0.138724   -0.034479    0.080402
    7.100000    3.521679    3.488462    2.802873   -0.039480   -0.076034    0.119012
    7.200000    3.652058    3.252777    2.616230    0.322795   -0.101007    0.108072
    7.300000    3.845835    2.983287    2.558899    0.179505    0.219018    0.127638
    7.400000    3.582645    3.335239    2.560692   -0.037965    0.108996    0.113920
    7.500000    4.066242    3.766017    2.681731    0.037611   -0.019688    0.022498
    7.600000    4.337498    3.842625    2.810793   -0.217402   -0.230573    0.090524
    7.700000    4.467013    4.409839    2.916460   -0.250156   -0.291866    0.054359
    7.800000    3.945218    4.555524    2.782068   -0.231599    0.108391   -0.011979
    7.900000    3.849588    4.312350    2.867089   -0.241971   -0.039756   -0.131508
    8.000000    3.610815    3.739449    2.555819   -0.160546   -0.058995    0.027151
    8.100000    3.471041    3.967292    2.774177   -0.007084   -0.035700   -0.170177
    8.200000    3.222264    3.121617    3.037194    0.090063    0.019259   -0.045990
    8.300000    3.129069    3.007552    2.578813   -0.059351   -0.022792   -0.015277
    8.400000    3.115078    3.043590    2.817099    0.087310   -0.045408   -0.097928
    8.500000    3.100540    2.929479    3.232292   -0.003806   -0.125465   -0.291783
    8.600000    3.228009    3.445860    3.252511    0.080852    0.058368   -0.010776
    8.700000    3.196397    2.993156    3.313029    0.043914   -0.110980    0.029492
    8.800000    3.376488    3.014496    3.293419   -0.009922   -0.006503    0.100334
    8.900000    3.229469    3.239374    3.445213    0.052315   -0.023825    0.094579
    9.000000    3.745408    3.675273    3.567805   -0.010190   -0.002591   -0.040396
    9.100000    4.053362    3.479308    3.449229    0.109907    0.103322   -0.043224
    9.200000    4.025663    3.464589    3.675424    0.078042    0.049454    0.033251
    9.300000    4.506697    3.718845    3.793330    0.028644    0.033796    0.065578
    9.400000    4.436218    3.749131    3.647502    0.070863   -0.031389   -0.250426
    9.500000    4.514709    4.070058    3.542918   -0.053248   -0.106798   -0.096501
    9.600000    4.162489    3.691168    3.343599   -0.042217   -0.029414    0.076630
    9.700000    4.140711    3.892846    3.693274   -0.069267   -0.027981   -0.008439
    9.800000    4.250981    4.377041    3.900128    0.068461   -0.118149    0.027539
    9.900000    3.910876    4.259751    3.354404   -0.205648   -0.033819    0.123487
   10.000000    4.140986    3.957792    3.313025   -0.121614    0.020574    0.173987
   10.100000    4.095281    3.932107    3.664417    0.027411   -0.025744    0.060554
   10.200000    4.105864    4.098696    3.509508   -0.108348   -0.094807    0.121309
   10.300000    4.133623    4.255853    3.891555    0.093676   -0.219320   -0.068873
   10.400000    3.807027    3.889854    3.757299    0.046909   -0.181891    0.106777
   10.500000    3.679778    3.932780    3.746350   -0.013810   -0.099588    0.054531
   10.600000    3.789966    4.142673    3.777469   -0.133649   -0.164752    0.121338
   10.700000    3.898580    4.200898    3.887978   -0.079452   -0.001218    0.107480
   10.800000    3.803881    3.821190    3.833766    0.081049   -0.067877    0.051054
   10.900000    3.996637    3.704012    3.554771   -0.003240   -0.053574    0.095743
   11.000000    3.774058    3.607034    3.440621    0.067530   -0.089874    0.050482
   11.100000    3.809919    3.742470    3.486561    0.008819    0.091338    0.056684
   11.200000    3.700845    3.640467    3.129902    0.044653    0.031673    0.080717
   11.300000    3.583086    3.769846    3.281262    0.067137    0.022684    0.010555
   11.400000    3.656003    3.498747    3.298759    0.056721   -0.115980   -0.009535
   11.500000    3.547835    3.481106    3.496008   -0.111246   -0.103792   -0.028965
   12.000000    3.604571    3.569113    3.444022    0.015884    0.085425    0.177414
   12.500000    3.207695    3.519024    3.185593   -0.074009    0.031353   -0.020481
   13.000000    3.116452    3.153291    2.919342   -0.027021   -0.014207    0.074471
   13.500000    2.589601    2.720241    2.830169   -0.022168   -0.076606   -0.004806
   14.000000    2.097368    2.298460    2.461883    0.079706   -0.029957    0.020540
   14.500000    1.894798    1.896184    2.178663    0.008520    0.004865   -0.043255
   15.000000    1.595293    1.558653    1.703357   -0.018410    0.009079   -0.047169
   15.500000    1.433996    1.330741    1.543898    0.009514    0.022954    0.005410
   16.000000    1.216002    1.166155    1.449652   -0.034513    0.022854    0.046386
   16.500000    1.071357    1.048685    1.350397    0.017892   -0.021742    0.004829
   17.000000    0.963929    0.891798    1.165287   -0.005840   -0.017275   -0.004224
   17.500000    0.809983    0.793848    1.013037    0.014482    0.011429    0.011429
   18.000000    0.765361    0.811032    0.960967    0.002293    0.024380   -0.052806
   18.500000    0.696462    0.778018    0.954351    0.002869    0.024703   -0.049652
   19.000000    0.672717    0.727188    0.778320    0.001672   -0.012051   -0.030914
   19.500000    0.652861    0.683572    0.709673   -0.000575   -0.007080   -0.044413
   20.000000    0.582844    0.613032    0.626981    0.012476   -0.016593   -0.011608
   20.500000    0.537235    0.589140    0.573552   -0.008654   -0.000833   -0.006587
   21.000000    0.494775    0.506074    0.497460   -0.006121   -0.010540   -0.001320
   21.500000    0.450080    0.463909    0.446669   -0.006387   -0.006453   -0.005297
   22.000000    0.390694    0.391944    0.424557    0.009567    0.005087   -0.009094
   22.500000    0.342947    0.359702    0.358860    0.001079   -0.003083   -0.006285
```

Every transition under 30 eV was moved up by the 1.546 eV that brings the gap to HSE06's, with its dipole kept, and ε₁ was found again. That takes the mean static permittivity from 3.78 to 3.30, with principal values from 3.24 to 3.34.

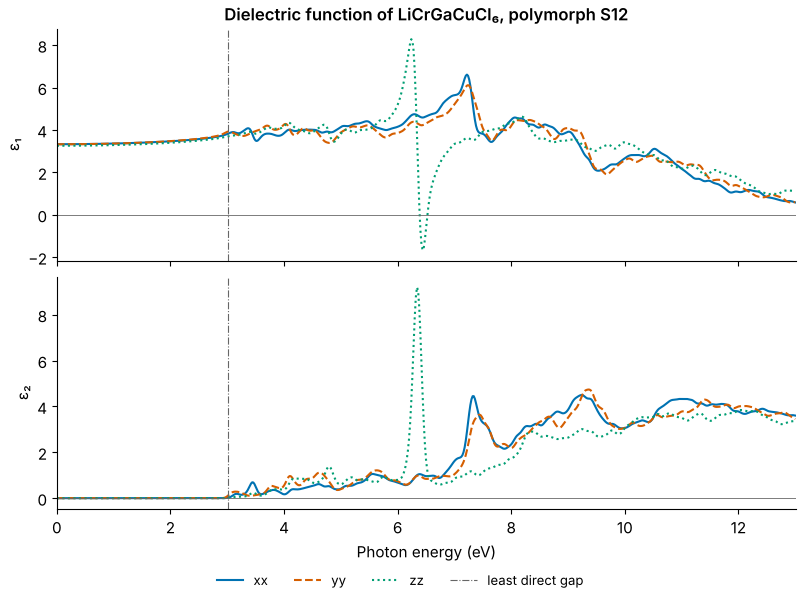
The real (top) and imaginary (bottom) diagonal parts of the dielectric tensor from independent transitions in r²SCAN+rVV10+U, moved up by 1.55 eV to HSE06's gap, smoothed by 0.05 eV.

The table gives the tensor that results, in the axes above, each value as a mean over 0.02 eV. The complex index is n + ik = √ε, the absorption coefficient is α = 4πk/λ, and the reflectance face on is |(√ε − 1)/(√ε + 1)|². In the table n, k and α are those of the mean of the tensor's diagonal, and R is the mean over its three principal polarisations.

| Energy (eV) | ε₁ xx | ε₁ yy | ε₁ zz | ε₁ xy | ε₁ xz | ε₁ yz | ε₂ xx | ε₂ yy | ε₂ zz | ε₂ xy | ε₂ xz | ε₂ yz | n | k | α (1/µm) | R (%) |
| --- | --- | --- | --- | --- | --- | --- | --- | --- | --- | --- | --- | --- | --- | --- | --- | --- |
| 0.0 | 3.33 | 3.32 | 3.25 | 0.00 | 0.02 | 0.02 | 0.00 | 0.00 | 0.00 | 0.00 | 0.00 | 0.00 | 1.817 | 0.000 | 0.00 | 8.4 |
| 0.5 | 3.33 | 3.33 | 3.26 | 0.00 | 0.02 | 0.02 | 0.00 | 0.00 | 0.00 | 0.00 | 0.00 | 0.00 | 1.819 | 0.000 | 0.00 | 8.4 |
| 1.0 | 3.36 | 3.36 | 3.29 | 0.00 | 0.02 | 0.02 | 0.00 | 0.00 | 0.00 | 0.00 | 0.00 | 0.00 | 1.826 | 0.000 | 0.00 | 8.5 |
| 1.5 | 3.40 | 3.40 | 3.33 | 0.00 | 0.03 | 0.02 | 0.00 | 0.00 | 0.00 | 0.00 | 0.00 | 0.00 | 1.837 | 0.000 | 0.00 | 8.7 |
| 2.0 | 3.46 | 3.47 | 3.39 | 0.00 | 0.03 | 0.02 | 0.00 | 0.00 | 0.00 | 0.00 | 0.00 | 0.00 | 1.856 | 0.000 | 0.00 | 9.0 |
| 2.1 | 3.48 | 3.49 | 3.41 | 0.00 | 0.03 | 0.02 | 0.00 | 0.00 | 0.00 | 0.00 | 0.00 | 0.00 | 1.860 | 0.000 | 0.00 | 9.0 |
| 2.2 | 3.50 | 3.51 | 3.43 | 0.00 | 0.03 | 0.02 | 0.00 | 0.00 | 0.00 | 0.00 | 0.00 | 0.00 | 1.866 | 0.000 | 0.00 | 9.1 |
| 2.3 | 3.52 | 3.53 | 3.45 | 0.00 | 0.03 | 0.02 | 0.00 | 0.00 | 0.00 | 0.00 | 0.00 | 0.00 | 1.871 | 0.000 | 0.00 | 9.2 |
| 2.4 | 3.54 | 3.56 | 3.47 | 0.00 | 0.03 | 0.02 | 0.00 | 0.00 | 0.00 | 0.00 | 0.00 | 0.00 | 1.877 | 0.000 | 0.00 | 9.3 |
| 2.5 | 3.57 | 3.59 | 3.50 | 0.00 | 0.04 | 0.03 | 0.00 | 0.00 | 0.00 | 0.00 | 0.00 | 0.00 | 1.884 | 0.000 | 0.00 | 9.4 |
| 2.6 | 3.60 | 3.62 | 3.52 | 0.00 | 0.04 | 0.03 | 0.00 | 0.00 | 0.00 | 0.00 | 0.00 | 0.00 | 1.892 | 0.000 | 0.00 | 9.5 |
| 2.7 | 3.63 | 3.66 | 3.55 | 0.00 | 0.04 | 0.03 | 0.00 | 0.00 | 0.00 | 0.00 | 0.00 | 0.00 | 1.901 | 0.000 | 0.00 | 9.6 |
| 2.8 | 3.67 | 3.70 | 3.59 | 0.00 | 0.05 | 0.03 | 0.00 | 0.00 | 0.00 | 0.00 | 0.00 | 0.00 | 1.912 | 0.000 | 0.00 | 9.8 |
| 2.9 | 3.72 | 3.77 | 3.63 | 0.00 | 0.05 | 0.03 | 0.00 | 0.00 | 0.00 | 0.00 | 0.00 | 0.00 | 1.926 | 0.000 | 0.00 | 10.0 |
| 3.0 | 3.80 | 3.94 | 3.70 | -0.01 | 0.07 | 0.04 | 0.00 | 0.00 | 0.00 | 0.00 | 0.00 | 0.00 | 1.953 | 0.000 | 0.00 | 10.4 |
| 3.1 | 3.96 | 3.83 | 3.72 | 0.02 | 0.05 | 0.01 | 0.04 | 0.25 | 0.03 | -0.01 | 0.00 | 0.00 | 1.959 | 0.028 | 0.88 | 10.5 |
| 3.2 | 3.77 | 3.76 | 3.77 | -0.02 | 0.12 | 0.03 | 0.12 | 0.25 | 0.07 | 0.00 | 0.01 | -0.01 | 1.940 | 0.037 | 1.22 | 10.2 |
| 3.3 | 3.97 | 3.69 | 3.83 | 0.01 | 0.14 | 0.05 | 0.14 | 0.19 | 0.05 | 0.00 | 0.02 | 0.00 | 1.958 | 0.033 | 1.10 | 10.5 |
| 3.4 | 4.18 | 3.83 | 3.96 | 0.01 | 0.27 | 0.04 | 0.36 | 0.07 | 0.12 | 0.02 | 0.15 | 0.00 | 1.997 | 0.046 | 1.60 | 11.1 |
| 3.5 | 3.23 | 3.98 | 3.77 | 0.01 | -0.29 | 0.04 | 0.24 | 0.08 | 0.12 | -0.01 | 0.10 | -0.01 | 1.913 | 0.038 | 1.35 | 9.8 |
| 3.6 | 3.73 | 4.04 | 3.95 | 0.00 | -0.06 | 0.07 | 0.14 | 0.16 | 0.10 | -0.02 | -0.01 | 0.01 | 1.976 | 0.034 | 1.23 | 10.8 |
| 3.7 | 3.81 | 4.33 | 4.13 | 0.00 | 0.03 | 0.03 | 0.32 | 0.28 | 0.21 | 0.06 | 0.10 | -0.01 | 2.024 | 0.066 | 2.47 | 11.5 |
| 3.8 | 3.87 | 3.95 | 4.04 | -0.07 | -0.04 | 0.08 | 0.35 | 0.56 | 0.40 | 0.03 | 0.06 | -0.03 | 1.992 | 0.109 | 4.21 | 11.1 |
| 3.9 | 3.78 | 4.07 | 4.13 | -0.04 | -0.05 | 0.12 | 0.28 | 0.47 | 0.35 | -0.03 | 0.15 | 0.03 | 2.000 | 0.092 | 3.63 | 11.2 |
| 4.0 | 3.85 | 4.23 | 4.16 | -0.02 | -0.20 | 0.05 | 0.12 | 0.52 | 0.31 | -0.06 | -0.05 | 0.06 | 2.021 | 0.079 | 3.21 | 11.5 |
| 4.1 | 4.16 | 3.98 | 4.53 | -0.07 | 0.03 | 0.07 | 0.31 | 1.08 | 0.66 | -0.03 | -0.07 | 0.06 | 2.062 | 0.166 | 6.92 | 12.4 |
| 4.2 | 3.93 | 3.74 | 4.06 | 0.00 | -0.04 | 0.07 | 0.36 | 0.66 | 0.80 | -0.05 | 0.02 | 0.08 | 1.983 | 0.154 | 6.54 | 11.1 |
| 4.3 | 4.00 | 4.06 | 3.96 | -0.07 | -0.01 | 0.09 | 0.40 | 0.50 | 0.84 | -0.02 | 0.02 | 0.15 | 2.006 | 0.145 | 6.33 | 11.4 |
| 4.4 | 4.01 | 3.92 | 3.82 | 0.04 | -0.06 | 0.05 | 0.47 | 0.88 | 1.07 | -0.23 | 0.11 | -0.21 | 1.990 | 0.203 | 9.03 | 11.5 |
| 4.5 | 3.97 | 3.95 | 3.80 | 0.06 | -0.01 | 0.25 | 0.65 | 0.91 | 0.78 | 0.05 | -0.11 | 0.10 | 1.986 | 0.196 | 8.95 | 11.3 |
| 4.6 | 3.96 | 3.68 | 4.04 | 0.11 | 0.01 | -0.11 | 0.69 | 1.38 | 0.80 | -0.03 | 0.02 | 0.48 | 1.988 | 0.241 | 11.24 | 11.7 |
| 4.7 | 3.79 | 3.21 | 4.17 | 0.13 | -0.12 | -0.42 | 0.42 | 1.16 | 0.76 | -0.03 | 0.08 | 0.32 | 1.941 | 0.201 | 9.57 | 10.9 |
| 4.8 | 3.85 | 3.30 | 3.70 | 0.10 | 0.13 | 0.00 | 0.67 | 0.85 | 1.75 | 0.04 | 0.08 | -0.35 | 1.923 | 0.283 | 13.77 | 11.0 |
| 4.9 | 4.02 | 3.64 | 3.55 | 0.09 | 0.00 | 0.14 | 0.37 | 0.36 | 0.75 | 0.08 | 0.03 | 0.26 | 1.937 | 0.128 | 6.35 | 10.4 |
| 5.0 | 4.13 | 3.92 | 3.81 | 0.11 | -0.02 | -0.08 | 0.31 | 0.41 | 0.49 | -0.04 | -0.07 | 0.12 | 1.990 | 0.101 | 5.14 | 11.1 |
| 5.1 | 4.13 | 4.05 | 4.00 | 0.12 | -0.05 | -0.04 | 0.52 | 0.49 | 0.80 | 0.10 | -0.10 | 0.04 | 2.021 | 0.149 | 7.69 | 11.6 |
| 5.2 | 4.22 | 4.22 | 3.94 | 0.10 | 0.09 | -0.04 | 0.51 | 0.60 | 1.08 | 0.12 | -0.04 | 0.15 | 2.039 | 0.179 | 9.41 | 12.1 |
| 5.3 | 4.19 | 4.10 | 4.09 | -0.05 | -0.01 | -0.15 | 0.75 | 0.79 | 0.65 | 0.11 | 0.01 | 0.03 | 2.039 | 0.179 | 9.60 | 12.0 |
| 5.4 | 4.35 | 4.19 | 3.99 | 0.07 | -0.04 | -0.16 | 0.68 | 0.72 | 0.88 | 0.08 | 0.01 | 0.01 | 2.052 | 0.186 | 10.15 | 12.2 |
| 5.5 | 4.56 | 4.32 | 4.10 | 0.04 | 0.00 | -0.05 | 1.02 | 1.05 | 0.84 | 0.20 | -0.13 | -0.07 | 2.092 | 0.232 | 12.94 | 13.0 |
| 5.6 | 4.12 | 4.02 | 4.19 | -0.02 | 0.00 | -0.02 | 0.97 | 1.24 | 0.68 | 0.03 | 0.12 | -0.07 | 2.041 | 0.236 | 13.38 | 12.3 |
| 5.7 | 4.05 | 3.81 | 4.63 | 0.11 | -0.23 | 0.02 | 0.89 | 1.15 | 0.80 | 0.03 | -0.06 | 0.00 | 2.054 | 0.231 | 13.35 | 12.4 |
| 5.8 | 3.92 | 3.58 | 4.30 | -0.01 | 0.00 | 0.05 | 0.88 | 0.87 | 0.84 | 0.19 | -0.06 | -0.03 | 1.995 | 0.216 | 12.71 | 11.5 |
| 5.9 | 4.07 | 3.83 | 4.69 | -0.09 | -0.06 | 0.11 | 0.77 | 0.77 | 0.79 | 0.09 | -0.09 | -0.09 | 2.058 | 0.188 | 11.25 | 12.3 |
| 6.0 | 4.14 | 3.80 | 5.12 | -0.07 | -0.03 | 0.15 | 0.66 | 0.70 | 0.75 | 0.10 | -0.13 | -0.04 | 2.093 | 0.167 | 10.16 | 12.7 |
| 6.1 | 4.26 | 3.93 | 6.08 | -0.08 | 0.01 | 0.21 | 0.58 | 0.65 | 0.88 | 0.03 | -0.10 | 0.03 | 2.187 | 0.161 | 9.96 | 13.9 |
| 6.2 | 4.60 | 4.28 | 7.66 | -0.11 | -0.02 | 0.34 | 0.59 | 0.61 | 1.95 | 0.00 | -0.03 | 0.14 | 2.358 | 0.222 | 13.97 | 16.3 |
| 6.3 | 4.81 | 4.43 | 10.05 | -0.14 | -0.25 | 0.50 | 0.96 | 0.93 | 9.12 | 0.01 | -0.39 | 0.62 | 2.630 | 0.698 | 44.57 | 21.2 |
| 6.4 | 4.54 | 4.17 | -3.49 | -0.07 | 0.57 | -0.59 | 1.15 | 1.01 | 7.21 | 0.01 | -0.29 | 0.67 | 1.630 | 0.958 | 62.12 | 25.6 |
| 6.5 | 4.72 | 4.39 | -0.38 | -0.05 | 0.30 | -0.40 | 0.85 | 0.79 | 0.73 | -0.05 | 0.13 | 0.07 | 1.721 | 0.230 | 15.13 | 20.4 |
| 6.6 | 4.79 | 4.44 | 1.48 | -0.05 | 0.07 | -0.27 | 0.97 | 0.82 | 0.92 | -0.05 | 0.04 | 0.04 | 1.904 | 0.237 | 15.89 | 10.5 |
| 6.7 | 4.78 | 4.70 | 2.22 | -0.04 | 0.23 | -0.23 | 0.80 | 0.88 | 0.57 | -0.06 | -0.01 | 0.04 | 1.984 | 0.189 | 12.86 | 11.0 |
| 6.8 | 5.44 | 4.73 | 2.87 | -0.04 | 0.24 | -0.19 | 1.16 | 1.01 | 0.65 | -0.02 | 0.03 | -0.02 | 2.096 | 0.224 | 15.45 | 12.7 |
| 6.9 | 5.42 | 4.79 | 2.95 | -0.02 | 0.27 | -0.21 | 1.50 | 1.01 | 0.79 | -0.08 | 0.05 | 0.00 | 2.111 | 0.261 | 18.23 | 13.1 |
| 7.0 | 5.54 | 5.18 | 3.31 | -0.08 | 0.01 | -0.23 | 1.74 | 0.99 | 0.99 | 0.09 | 0.50 | 0.08 | 2.181 | 0.284 | 20.18 | 14.3 |
| 7.1 | 5.51 | 5.49 | 3.27 | -0.25 | -0.03 | -0.25 | 1.81 | 1.28 | 0.99 | -0.02 | 0.13 | -0.05 | 2.203 | 0.308 | 22.19 | 14.6 |
| 7.2 | 6.69 | 5.99 | 3.66 | -0.34 | -0.15 | -0.14 | 1.93 | 1.58 | 0.97 | -0.08 | 0.06 | -0.15 | 2.356 | 0.317 | 23.13 | 16.7 |
| 7.3 | 6.03 | 6.12 | 3.67 | 0.41 | 0.09 | -0.03 | 4.04 | 2.91 | 1.15 | -0.72 | -0.04 | -0.13 | 2.366 | 0.570 | 42.21 | 18.5 |
| 7.4 | 3.88 | 5.28 | 3.66 | 0.90 | 0.01 | -0.02 | 3.24 | 3.06 | 0.90 | 0.11 | 0.14 | -0.11 | 2.142 | 0.560 | 42.04 | 16.0 |
| 7.5 | 3.99 | 3.99 | 4.05 | 0.01 | -0.04 | 0.00 | 3.07 | 3.27 | 1.15 | 0.49 | 0.01 | -0.02 | 2.090 | 0.598 | 45.43 | 15.9 |
| 7.6 | 3.64 | 3.83 | 4.06 | -0.19 | -0.01 | -0.09 | 3.07 | 3.14 | 1.28 | -0.03 | 0.07 | -0.01 | 2.053 | 0.608 | 46.80 | 15.6 |
| 7.7 | 3.59 | 3.58 | 4.13 | 0.00 | -0.02 | -0.09 | 2.29 | 2.20 | 1.32 | 0.03 | 0.02 | -0.01 | 1.999 | 0.484 | 37.75 | 13.6 |
| 7.8 | 3.75 | 4.05 | 4.02 | 0.05 | 0.11 | -0.02 | 2.36 | 2.22 | 1.47 | 0.05 | -0.07 | -0.13 | 2.046 | 0.493 | 38.95 | 14.1 |
| 7.9 | 4.19 | 3.93 | 4.35 | 0.05 | 0.17 | 0.01 | 2.00 | 2.26 | 1.41 | 0.03 | -0.06 | -0.10 | 2.088 | 0.453 | 36.24 | 14.4 |
| 8.0 | 4.38 | 4.09 | 4.17 | 0.03 | 0.28 | -0.02 | 2.32 | 2.09 | 1.69 | 0.05 | 0.02 | 0.04 | 2.109 | 0.483 | 39.13 | 14.8 |
| 8.1 | 4.46 | 4.42 | 4.42 | 0.04 | 0.17 | -0.12 | 3.01 | 2.64 | 1.98 | 0.12 | 0.15 | -0.06 | 2.184 | 0.582 | 47.81 | 16.6 |
| 8.2 | 4.71 | 4.42 | 4.70 | -0.15 | 0.23 | -0.11 | 3.12 | 2.80 | 2.44 | 0.09 | 0.35 | -0.07 | 2.236 | 0.623 | 51.76 | 17.6 |
| 8.3 | 4.16 | 4.50 | 4.11 | -0.03 | -0.10 | 0.14 | 3.11 | 2.73 | 2.94 | -0.03 | 0.37 | -0.07 | 2.171 | 0.675 | 56.76 | 17.4 |
| 8.4 | 4.33 | 4.36 | 3.89 | 0.01 | -0.12 | -0.03 | 3.30 | 3.15 | 3.09 | -0.11 | 0.22 | 0.01 | 2.175 | 0.731 | 62.22 | 18.0 |
| 8.5 | 3.94 | 4.16 | 3.54 | 0.13 | -0.16 | -0.06 | 3.18 | 3.45 | 2.65 | 0.11 | 0.16 | -0.04 | 2.102 | 0.736 | 63.37 | 17.2 |
| 8.6 | 4.47 | 4.30 | 3.66 | -0.04 | -0.06 | -0.01 | 3.44 | 3.42 | 2.73 | 0.05 | 0.02 | -0.08 | 2.165 | 0.738 | 64.34 | 18.0 |
| 8.7 | 4.28 | 3.78 | 3.59 | 0.11 | -0.06 | -0.01 | 3.65 | 3.89 | 2.77 | 0.41 | -0.11 | -0.20 | 2.129 | 0.807 | 71.15 | 18.4 |
| 8.8 | 4.01 | 3.63 | 3.45 | -0.19 | -0.02 | 0.20 | 3.92 | 3.13 | 2.53 | 0.19 | 0.26 | 0.08 | 2.071 | 0.771 | 68.79 | 17.3 |
| 8.9 | 3.76 | 4.16 | 3.47 | -0.33 | -0.14 | -0.14 | 3.76 | 3.22 | 2.69 | 0.12 | 0.09 | 0.20 | 2.095 | 0.770 | 69.42 | 17.7 |
| 9.0 | 3.84 | 4.06 | 3.50 | -0.23 | -0.13 | -0.27 | 3.76 | 3.37 | 2.56 | 0.01 | -0.03 | 0.05 | 2.096 | 0.771 | 70.30 | 17.6 |
| 9.1 | 3.71 | 3.85 | 3.47 | -0.36 | -0.05 | -0.20 | 4.26 | 3.77 | 2.74 | -0.12 | 0.05 | -0.14 | 2.099 | 0.855 | 78.84 | 18.7 |
| 9.2 | 3.36 | 3.98 | 3.55 | -0.26 | -0.07 | -0.08 | 4.49 | 4.14 | 3.14 | 0.04 | -0.11 | -0.29 | 2.118 | 0.926 | 86.35 | 19.9 |
| 9.3 | 2.64 | 3.24 | 3.13 | -0.12 | -0.07 | 0.19 | 4.53 | 4.82 | 2.96 | -0.33 | 0.06 | -0.35 | 2.011 | 1.020 | 96.13 | 20.4 |
| 9.4 | 2.54 | 2.71 | 3.13 | 0.00 | -0.18 | 0.00 | 4.84 | 5.18 | 3.05 | -0.41 | 0.00 | 0.02 | 1.996 | 1.091 | 103.96 | 21.4 |
| 9.5 | 2.08 | 2.09 | 2.98 | 0.11 | -0.07 | 0.03 | 3.93 | 4.01 | 2.67 | -0.24 | 0.02 | -0.01 | 1.823 | 0.971 | 93.47 | 18.5 |
| 9.6 | 2.12 | 2.11 | 3.24 | 0.25 | -0.13 | 0.01 | 3.52 | 3.98 | 2.76 | -0.12 | -0.15 | -0.02 | 1.833 | 0.933 | 90.79 | 18.0 |
| 9.7 | 2.28 | 1.82 | 3.41 | 0.10 | 0.04 | 0.02 | 3.20 | 3.35 | 2.69 | -0.01 | -0.06 | 0.04 | 1.799 | 0.856 | 84.19 | 16.5 |
| 9.8 | 2.39 | 2.21 | 2.99 | 0.01 | 0.05 | -0.02 | 3.29 | 3.14 | 3.06 | 0.03 | -0.06 | -0.02 | 1.815 | 0.872 | 86.64 | 16.5 |
| 9.9 | 2.47 | 2.42 | 3.23 | 0.09 | -0.05 | -0.04 | 2.96 | 3.01 | 2.72 | 0.04 | -0.02 | -0.07 | 1.827 | 0.793 | 79.56 | 15.4 |
| 10.0 | 2.68 | 2.57 | 3.48 | 0.02 | -0.03 | -0.08 | 3.07 | 3.12 | 3.18 | -0.01 | -0.09 | 0.01 | 1.895 | 0.825 | 83.60 | 16.4 |
| 10.1 | 2.89 | 2.72 | 3.31 | 0.07 | 0.10 | 0.06 | 3.21 | 3.28 | 3.22 | 0.02 | -0.08 | -0.04 | 1.920 | 0.843 | 86.33 | 16.9 |
| 10.2 | 2.80 | 2.38 | 3.12 | 0.03 | 0.14 | -0.03 | 3.36 | 3.21 | 3.56 | 0.04 | 0.00 | 0.00 | 1.889 | 0.894 | 92.46 | 17.4 |
| 10.3 | 2.77 | 2.58 | 2.95 | -0.01 | 0.08 | 0.08 | 3.52 | 3.21 | 3.72 | 0.10 | 0.10 | -0.02 | 1.899 | 0.917 | 95.71 | 17.8 |
| 10.4 | 2.78 | 2.71 | 2.85 | 0.07 | -0.07 | 0.03 | 3.31 | 3.37 | 3.60 | -0.03 | 0.18 | 0.09 | 1.897 | 0.903 | 95.22 | 17.6 |
| 10.5 | 3.23 | 2.83 | 2.79 | 0.00 | -0.13 | 0.04 | 3.49 | 3.45 | 3.40 | -0.02 | -0.05 | 0.07 | 1.935 | 0.891 | 94.77 | 17.7 |
| 10.6 | 2.92 | 2.36 | 2.42 | 0.06 | 0.09 | 0.04 | 3.92 | 3.65 | 3.84 | 0.10 | -0.22 | 0.02 | 1.892 | 1.006 | 108.07 | 19.3 |
| 10.7 | 2.86 | 2.62 | 2.68 | 0.04 | 0.14 | -0.02 | 4.09 | 3.63 | 3.65 | 0.07 | -0.01 | 0.06 | 1.922 | 0.986 | 106.93 | 19.1 |
| 10.8 | 2.63 | 2.49 | 2.32 | -0.09 | 0.09 | -0.03 | 4.26 | 3.55 | 3.71 | 0.18 | 0.05 | 0.02 | 1.877 | 1.023 | 111.97 | 19.4 |
| 10.9 | 2.36 | 2.42 | 2.20 | -0.07 | -0.14 | -0.08 | 4.18 | 3.50 | 3.41 | -0.01 | 0.09 | -0.04 | 1.829 | 1.010 | 111.55 | 18.9 |
| 11.0 | 1.99 | 2.32 | 2.08 | -0.08 | 0.08 | -0.04 | 4.20 | 3.75 | 3.52 | 0.02 | -0.02 | -0.09 | 1.803 | 1.061 | 118.26 | 19.7 |
| 11.1 | 1.86 | 2.24 | 2.17 | -0.08 | 0.15 | 0.00 | 4.34 | 3.59 | 3.25 | -0.04 | 0.07 | -0.01 | 1.784 | 1.044 | 117.50 | 19.3 |
| 11.2 | 1.70 | 2.32 | 2.35 | -0.05 | 0.01 | -0.08 | 4.40 | 3.91 | 3.56 | -0.06 | 0.12 | 0.14 | 1.818 | 1.088 | 123.52 | 20.4 |
| 11.3 | 1.82 | 2.46 | 2.23 | -0.03 | 0.12 | -0.10 | 4.11 | 3.95 | 3.69 | 0.11 | -0.07 | -0.10 | 1.824 | 1.074 | 123.00 | 20.1 |
| 11.4 | 1.46 | 1.98 | 1.76 | -0.17 | 0.15 | -0.03 | 4.02 | 4.32 | 3.54 | -0.10 | 0.10 | -0.05 | 1.740 | 1.138 | 131.48 | 20.9 |
| 11.5 | 1.73 | 1.65 | 2.04 | 0.02 | 0.07 | 0.03 | 4.12 | 4.26 | 3.38 | -0.14 | 0.09 | -0.02 | 1.749 | 1.121 | 130.60 | 20.6 |
| 11.6 | 1.47 | 1.76 | 2.25 | 0.11 | -0.05 | -0.06 | 4.01 | 3.96 | 3.50 | -0.04 | -0.02 | -0.01 | 1.741 | 1.098 | 129.05 | 20.2 |
| 11.7 | 1.36 | 1.70 | 1.95 | 0.02 | 0.02 | -0.14 | 4.12 | 3.95 | 3.65 | -0.05 | 0.14 | -0.02 | 1.720 | 1.136 | 134.71 | 20.9 |
| 11.8 | 1.18 | 1.58 | 1.97 | 0.16 | -0.07 | -0.12 | 4.11 | 4.09 | 3.68 | -0.04 | 0.05 | -0.26 | 1.709 | 1.159 | 138.57 | 21.3 |
| 11.9 | 1.02 | 1.33 | 1.75 | 0.04 | 0.10 | 0.02 | 3.70 | 3.77 | 3.54 | 0.01 | 0.05 | -0.23 | 1.625 | 1.129 | 136.17 | 20.5 |
| 12.0 | 1.05 | 1.37 | 1.65 | -0.04 | 0.00 | 0.10 | 3.84 | 4.08 | 3.90 | 0.02 | 0.14 | -0.15 | 1.662 | 1.185 | 144.18 | 21.8 |
| 12.1 | 1.09 | 1.21 | 1.44 | -0.02 | 0.01 | 0.04 | 3.59 | 4.00 | 3.90 | -0.07 | 0.13 | -0.05 | 1.624 | 1.180 | 144.67 | 21.5 |
| 12.2 | 1.21 | 1.03 | 1.44 | 0.10 | 0.02 | 0.18 | 3.72 | 3.89 | 3.74 | -0.06 | 0.10 | -0.13 | 1.614 | 1.173 | 145.00 | 21.4 |
| 12.3 | 1.09 | 0.87 | 1.31 | 0.13 | -0.04 | 0.10 | 3.72 | 3.86 | 3.75 | 0.03 | 0.09 | 0.03 | 1.585 | 1.192 | 148.63 | 21.8 |
| 12.4 | 1.07 | 0.87 | 1.04 | 0.03 | 0.00 | 0.10 | 3.92 | 3.77 | 3.57 | 0.05 | 0.07 | -0.04 | 1.561 | 1.201 | 151.00 | 22.0 |
| 12.5 | 0.78 | 0.83 | 0.94 | 0.06 | -0.09 | 0.07 | 3.75 | 3.53 | 3.57 | 0.10 | 0.12 | 0.00 | 1.511 | 1.197 | 151.68 | 21.9 |
| 12.6 | 0.75 | 0.94 | 1.02 | -0.06 | -0.05 | 0.16 | 3.74 | 3.62 | 3.33 | 0.02 | -0.03 | -0.05 | 1.512 | 1.177 | 150.35 | 21.4 |
| 12.7 | 0.70 | 0.81 | 0.88 | 0.02 | -0.05 | 0.05 | 3.70 | 3.72 | 3.28 | 0.02 | 0.15 | 0.01 | 1.492 | 1.196 | 153.91 | 21.9 |
| 12.8 | 0.63 | 0.78 | 1.18 | 0.02 | -0.13 | -0.01 | 3.72 | 3.89 | 3.32 | 0.08 | -0.06 | 0.01 | 1.518 | 1.200 | 155.72 | 22.0 |
| 12.9 | 0.70 | 0.62 | 1.18 | 0.00 | -0.03 | 0.02 | 3.60 | 3.60 | 3.38 | 0.01 | 0.03 | -0.08 | 1.492 | 1.181 | 154.45 | 21.6 |
| 13.0 | 0.56 | 0.62 | 1.11 | -0.11 | -0.04 | 0.12 | 3.57 | 3.41 | 3.38 | 0.04 | -0.06 | -0.09 | 1.467 | 1.177 | 155.09 | 21.6 |
| 13.5 | 0.11 | 0.33 | 0.73 | -0.07 | 0.12 | 0.07 | 3.55 | 3.72 | 3.36 | -0.03 | 0.00 | 0.11 | 1.407 | 1.261 | 172.52 | 23.9 |
| 14.0 | -0.12 | 0.12 | 0.15 | -0.05 | -0.02 | -0.05 | 3.41 | 3.73 | 3.45 | -0.10 | -0.03 | 0.06 | 1.338 | 1.319 | 187.18 | 25.8 |
| 14.5 | -0.48 | -0.50 | -0.06 | 0.04 | -0.17 | -0.04 | 3.14 | 3.24 | 2.99 | -0.11 | 0.17 | -0.03 | 1.183 | 1.321 | 194.10 | 27.3 |
| 15.0 | -0.76 | -0.67 | -0.22 | 0.04 | -0.12 | -0.08 | 2.53 | 2.68 | 2.75 | 0.04 | 0.00 | -0.11 | 1.040 | 1.277 | 194.09 | 28.4 |
| 15.5 | -0.77 | -0.84 | -0.38 | 0.04 | -0.11 | 0.02 | 2.24 | 2.43 | 2.51 | 0.08 | 0.01 | -0.03 | 0.954 | 1.254 | 196.93 | 29.4 |
| 16.0 | -0.65 | -0.72 | -0.52 | -0.01 | -0.09 | -0.04 | 1.88 | 1.89 | 2.15 | -0.02 | -0.05 | -0.02 | 0.849 | 1.162 | 188.36 | 28.9 |
| 16.5 | -0.73 | -0.86 | -0.58 | 0.00 | -0.01 | -0.02 | 1.63 | 1.58 | 1.77 | -0.03 | -0.07 | 0.06 | 0.736 | 1.126 | 188.35 | 31.4 |
| 17.0 | -0.63 | -0.62 | -0.37 | -0.03 | -0.01 | -0.04 | 1.40 | 1.31 | 1.53 | 0.02 | 0.02 | 0.02 | 0.697 | 1.012 | 174.37 | 28.8 |
| 17.5 | -0.53 | -0.49 | -0.33 | 0.01 | 0.05 | -0.01 | 1.16 | 1.13 | 1.36 | -0.01 | 0.01 | 0.03 | 0.651 | 0.936 | 165.96 | 28.0 |
| 18.0 | -0.47 | -0.40 | -0.33 | 0.02 | -0.03 | -0.03 | 1.10 | 1.06 | 1.38 | 0.03 | 0.04 | -0.01 | 0.651 | 0.908 | 165.64 | 27.0 |
| 18.5 | -0.39 | -0.35 | -0.34 | -0.01 | -0.05 | 0.03 | 0.96 | 0.90 | 1.20 | 0.01 | -0.02 | -0.03 | 0.601 | 0.850 | 159.29 | 27.1 |
| 19.0 | -0.30 | -0.24 | -0.32 | 0.01 | -0.05 | 0.00 | 0.85 | 0.82 | 1.06 | 0.01 | 0.00 | 0.02 | 0.577 | 0.787 | 151.59 | 25.8 |
| 19.5 | -0.21 | -0.14 | -0.28 | 0.01 | -0.04 | 0.01 | 0.74 | 0.79 | 0.96 | 0.00 | -0.06 | 0.02 | 0.570 | 0.731 | 144.49 | 24.1 |
| 20.0 | -0.14 | -0.10 | -0.17 | 0.01 | -0.02 | 0.00 | 0.71 | 0.79 | 0.87 | 0.00 | -0.04 | 0.01 | 0.576 | 0.685 | 138.80 | 22.1 |
| 20.5 | -0.09 | -0.07 | -0.20 | -0.01 | -0.02 | -0.02 | 0.68 | 0.74 | 0.83 | 0.00 | -0.02 | -0.01 | 0.566 | 0.663 | 137.71 | 21.7 |
| 21.0 | -0.11 | -0.10 | -0.19 | 0.00 | 0.01 | 0.00 | 0.66 | 0.71 | 0.73 | 0.00 | -0.05 | -0.02 | 0.539 | 0.650 | 138.29 | 22.8 |
| 21.5 | -0.05 | -0.05 | -0.14 | 0.00 | 0.03 | -0.01 | 0.59 | 0.62 | 0.67 | 0.01 | -0.02 | -0.01 | 0.523 | 0.596 | 129.81 | 21.7 |
| 22.0 | -0.04 | -0.03 | -0.08 | 0.01 | 0.02 | 0.00 | 0.55 | 0.60 | 0.59 | -0.02 | -0.01 | 0.00 | 0.517 | 0.562 | 125.38 | 21.0 |
| 22.5 | 0.00 | -0.02 | -0.06 | 0.00 | 0.01 | -0.01 | 0.50 | 0.53 | 0.50 | 0.00 | 0.00 | 0.00 | 0.494 | 0.518 | 118.12 | 21.0 |
| 23.0 | 0.02 | -0.01 | 0.00 | 0.00 | -0.01 | 0.01 | 0.46 | 0.48 | 0.46 | -0.01 | 0.01 | -0.02 | 0.488 | 0.481 | 112.18 | 20.2 |
| 23.5 | 0.06 | 0.03 | 0.02 | 0.01 | 0.01 | 0.01 | 0.39 | 0.39 | 0.43 | 0.00 | -0.02 | 0.01 | 0.472 | 0.429 | 102.19 | 19.7 |
| 24.0 | 0.06 | 0.07 | 0.05 | 0.00 | 0.01 | -0.01 | 0.36 | 0.37 | 0.37 | 0.00 | -0.01 | 0.00 | 0.465 | 0.394 | 95.80 | 19.2 |

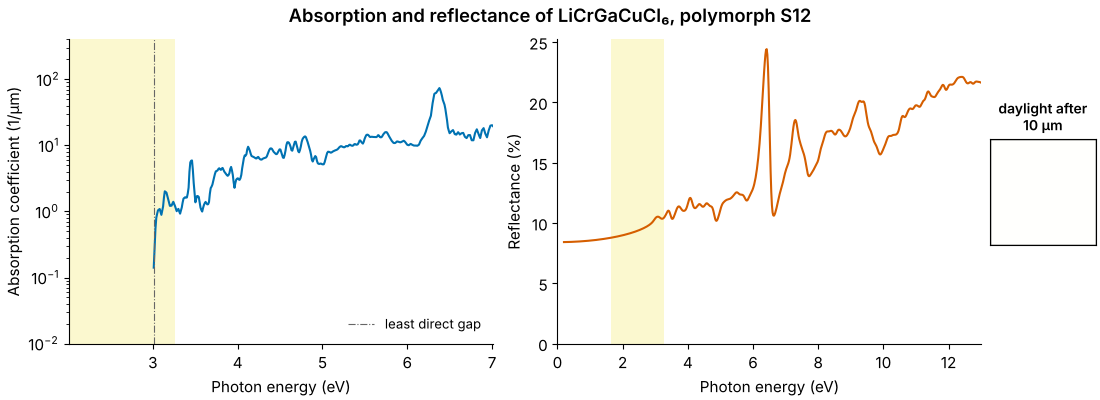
The absorption coefficient of the mean permittivity (left), and the reflectance face on as a mean over polarisations, smoothed by 0.05 eV (middle), moved up by 1.55 eV to HSE06's gap. Yellow marks the visible range. The square is the colour of daylight after 10 µm of the crystal, with no loss to reflection.

Daylight that has passed 10 µm of the crystal has the CIELAB coordinates L* 100, a* -1, b* 1, which is colourless. With no shift it has L* 0, a* 1, b* 0, which is black. Daylight and the eye are the CIE's standards, D65 and the observer of 1931. Excitons, which are left out, absorb below the gap, and so could colour it.

These are the most prominent peaks of the mean ε₂ between bands below 13 eV, after smoothing by 0.1 eV. The shares are those of the transitions within 0.25 eV of each, by the shells on which they start and end.

| Energy (eV) | ε₂ | Largest shares |
| --- | --- | --- |
| 4.70 | 0.82 | Cu d → Ga s 57% and Cu d → Cl p 12% |
| 5.64 | 0.97 | Cu d → Cr d 42%, Cu d → Ga p 12% and Cu d → Cl p 10% |
| 6.34 | 2.72 | Cl p → Ga s 18%, Cu d → Cr d 11% and Cl p → Cr d 9% |
| 7.40 | 2.74 | Cl p → Cr d 18% and Cl p → Ga s 11% |
| 9.32 | 3.95 | Cl p → Cr d 26%, Cl p → Ga s 17% and Cl p → Cl p 8% |
| 11.36 | 3.95 | Cl p → Ga s 23%, Cl p → Cl p 11% and Cl p → Cr d 8% |


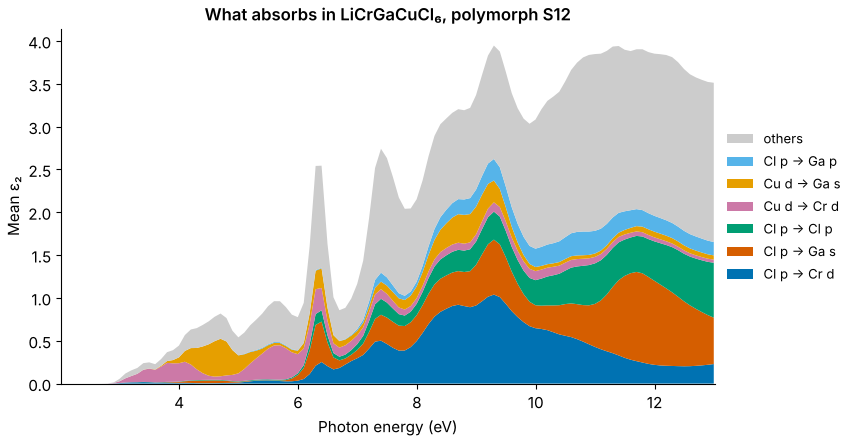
The mean ε₂, moved up by 1.55 eV to HSE06's gap, smoothed by 0.1 eV and split by the shells on which its transitions start and end. The shares are those at the coarser mesh's points, by the states' weights in the atoms' spheres.

#### Energy loss and films

A fast electron loses energy in proportion to −Im(1/ε), which peaks at a plasmon, where ε₁ passes through zero. A peak at which ε₁ stays far from zero comes from transitions between bands, and the main plasmon can lie above the range shown. Local fields, which are left out, move such peaks, and transitions above 30 eV count here only by their static part. The curve is highest near the end of its range, and isn't reliable there, since local fields can damp such a rise strongly and the calculated bands are running out.

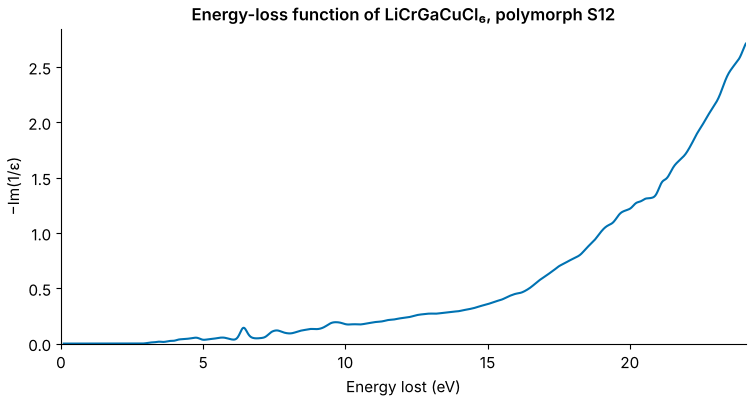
The loss function of the mean permittivity, as fast electrons would see it at small angles, moved up by 1.55 eV to HSE06's gap, smoothed by 0.1 eV.

A free-standing film of thickness d passes the share |(1 − r²) e^(iδ) / (1 − r² e^(2iδ))|² of the light, with r = (√ε − 1)/(√ε + 1) and δ = 2π √ε d/λ. The table gives it in %, for the mean permittivity.

| Wavelength (nm) | 50 nm | 200 nm | 1000 nm |
| --- | --- | --- | --- |
| 193 | 9.5 | 0.0 | 0.0 |
| 248 | 65.9 | 28.6 | 0.5 |
| 355 | 63.2 | 60.1 | 12.2 |
| 405 | 62.8 | 76.8 | 27.5 |
| 486 | 71.1 | 69.1 | 83.2 |
| 589 | 76.5 | 80.8 | 76.4 |
| 656 | 79.5 | 93.8 | 74.2 |
| 1064 | 90.2 | 77.9 | 71.7 |
| 1550 | 95.0 | 71.3 | 75.5 |
| 2500 | 98.0 | 79.8 | 71.7 |

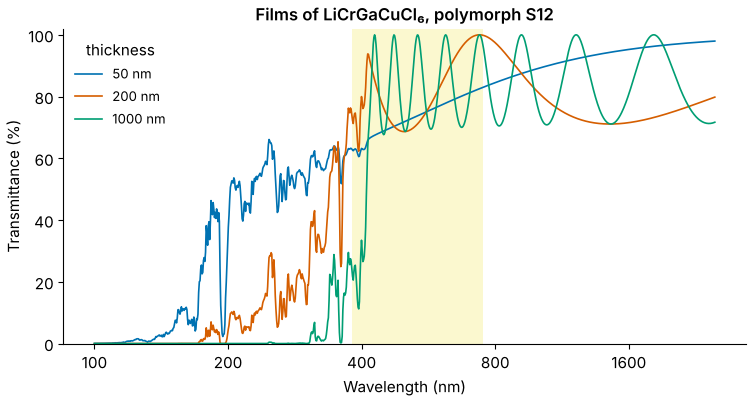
The transmittance of free-standing films of fine grains, with their interference fringes, moved up by 1.55 eV to HSE06's gap. Yellow marks the visible range.

#### Refractive index

Under the gap the principal indices are the roots of the tensor's eigenvalues, and the birefringence is the greatest less the least. The lattice's part, which lowers the index in the infrared, is left out.

| Wavelength (nm) | Least | Middle | Greatest | Mean | Birefringence |
| --- | --- | --- | --- | --- | --- |
| 486 | 1.868 | 1.895 | 1.901 | 1.888 | 0.033 |
| 589 | 1.843 | 1.867 | 1.872 | 1.861 | 0.029 |
| 656 | 1.834 | 1.858 | 1.862 | 1.851 | 0.028 |
| 1064 | 1.813 | 1.835 | 1.839 | 1.829 | 0.026 |
| 1550 | 1.806 | 1.829 | 1.832 | 1.822 | 0.026 |
| 2500 | 1.803 | 1.825 | 1.829 | 1.819 | 0.026 |
| 5000 | 1.801 | 1.824 | 1.827 | 1.817 | 0.026 |

The Abbe number is (n₅₈₉ − 1)/(n₄₈₆ − n₆₅₆) = 0.8606/0.03696 = 23. Infrared phonons and excitons, which are missing, would both lower it.

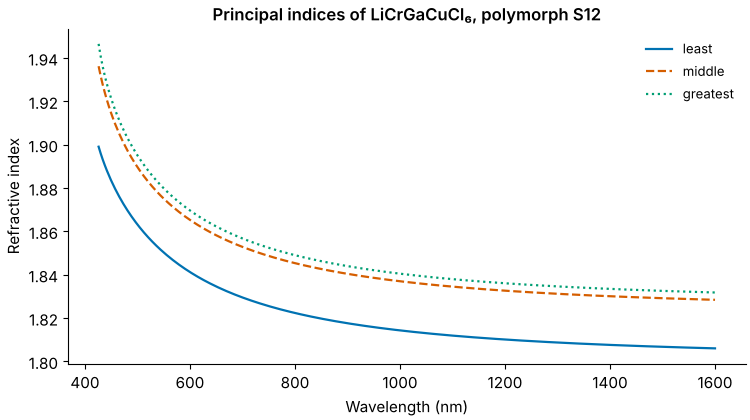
The three principal refractive indices where the crystal doesn't absorb by direct transitions, moved up by 1.55 eV to HSE06's gap. The lattice's part is left out.

Up to 2.26 eV the mean permittivity fits Sellmeier's form n² = 2.4247 + 0.8767 λ²/(λ² − 0.05376), with λ in µm, and misses by 1.3e-04 as a root mean square. From it come the group index, n − λ dn/dλ, and the dispersion of the group velocity, λ³/(2πc²) d²n/dλ². The lattice's part, which turns the dispersion negative in the infrared, is left out.

| Wavelength (nm) | Index | Group index | Dispersion (fs²/mm) |
| --- | --- | --- | --- |
| 589 | 1.861 | 1.963 | 392 |
| 656 | 1.851 | 1.928 | 317 |
| 1064 | 1.829 | 1.854 | 151 |
| 1550 | 1.822 | 1.834 | 95 |
| 2500 | 1.819 | 1.823 | 57 |

#### As a solar absorber

A film of thickness d with a mirror behind it absorbs the share 1 − exp(−2αd) of each energy in the standard spectrum AM1.5G (ASTM G173, 1000 W/m²), which gives its short-circuit current J. Its dark current is taken as the emission of a perfect absorber with its gap of 2.9623 eV, without spin–orbit coupling, at 300 K: J₀ = 2πq (kT)³ (x² + 2x + 2) exp(−x)/(h³c²) = 6.29e-44 mA/cm², with q the electron's charge and x the gap over kT. So a weak edge lowers the current, and isn't allowed to raise the open-circuit voltage, V = kT ln(J/J₀ + 1)/q. The efficiency is the greatest power on the diode's curve, J × V × the fill factor, over the sunlight's. All the sunlight above the gap would give 2.1 mA/cm² and 5.1%, which is Shockley and Queisser's limit. Defects, reflection and transport are left out.

| Thickness (nm) | J (mA/cm²) | Share of the light above the gap (%) | V (V) | Fill factor | Efficiency (%) |
| --- | --- | --- | --- | --- | --- |
| 50 | 0.27 | 13 | 2.538 | 0.944 | 0.6 |
| 100 | 0.48 | 23 | 2.553 | 0.944 | 1.2 |
| 200 | 0.80 | 38 | 2.566 | 0.944 | 1.9 |
| 500 | 1.31 | 63 | 2.579 | 0.944 | 3.2 |
| 1000 | 1.61 | 78 | 2.584 | 0.944 | 3.9 |
| 2000 | 1.75 | 85 | 2.586 | 0.944 | 4.3 |
| 5000 | 1.80 | 87 | 2.587 | 0.944 | 4.4 |

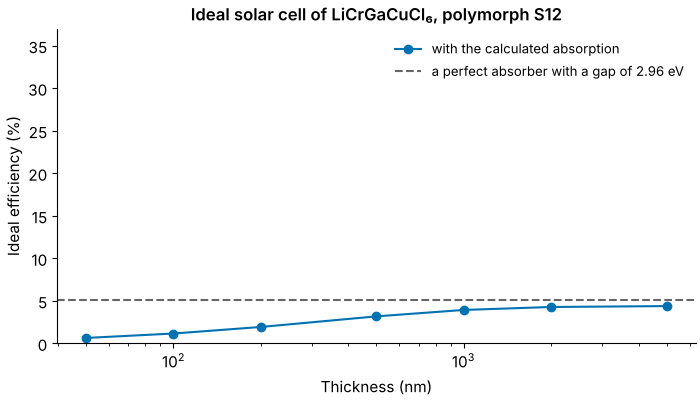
An ideal solar cell's efficiency against the film's thickness, with two passes of the light and a perfect absorber's dark current.

#### Error bars

Each value was found again from the coarser mesh's spectrum, and with the gap raised by its own error bar. Its error bar is the root of the sum of the two changes' squares. That covers the sampling of the Brillouin zone alone. The last column has each value with r²SCAN+rVV10+U's own gap. Neither covers excitons, local fields or the lattice's motion.

|  | Finer mesh | Coarser mesh | Gap raised by its error bar | ± | With no shift |
| --- | --- | --- | --- | --- | --- |
| Mean electronic permittivity after the shift | 3.301 | 3.300 | 3.301 | 0.001 | 3.777 |
| Least principal permittivity | 3.243 | 3.235 | 3.243 | 0.008 | 3.705 |
| Greatest principal permittivity | 3.336 | 3.338 | 3.336 | 0.001 | 3.824 |
| Mean index at 589 nm | 1.8606 | 1.8599 | 1.8606 | 0.0007 | – |
| Birefringence at 589 nm without local fields | 0.0286 | 0.0319 | 0.0286 | 0.0033 | – |
| Abbe number | 23.3 | 23.5 | 23.3 | 0.2 | – |
| Energy at which absorption first reaches 1 per µm (eV) | 3.057 | 3.102 | 3.057 | 0.045 | 1.594 |
| Absorption 0.5 eV above the least direct gap (1/µm) | 1.54 | 1.62 | 1.54 | 0.08 | 0.76 |
| Absorption 1 eV above the least direct gap (1/µm) | 3.08 | 2.23 | 3.08 | 0.84 | 1.82 |
| Ideal solar efficiency of a 500 nm film (%) | 3.18 | 3.04 | 3.17 | 0.13 | 20.67 |
| Ideal solar efficiency of a 2 µm film (%) | 4.28 | 4.16 | 4.28 | 0.12 | 29.25 |
| Solar limit of a perfect absorber with the same gap (%) | 5.07 | 5.07 | 5.06 | 0.01 | 33.20 |
| Reflectance at 589 nm (%) | 9.05 | 9.04 | 9.05 | 0.01 | 12.00 |

The error bar of HSE06's gaps is the 0.0007 eV between its two meshes, and covers the mesh alone.

#### Limits

The shift rests on HSE06. Another hybrid can give another gap, which the error bars don't cover.

Local fields differ between the axes, so they can change the birefringence by far more than its error bar here. A self-consistent response to a field includes them, and this spectrum doesn't.

Transitions within an open shell (d–d or f–f), which are weak but can set a crystal's colour, aren't described by independent electrons. Nor are the multiplets and the pull of a hole left in such a shell, so an edge that starts on one is rough.



Further known sources of error: the limited number of empty bands.

## Carrier masses

The bands are VASP's, in r²SCAN, with a Hubbard U where the polymorph has one.

### Carrier masses of LiCrGaCuCl6 (S12)

State S107 stands for the polymorph. Values are also given for S12, which has no share of its own.

### Ordering S107

#### The bands

The cell, in Å, is the one relaxed in r²SCAN+rVV10, with 20 atoms. Tensors below are in its Cartesian frame, directions in square brackets are the nearest short multiples of its vectors, within 8°, and k-points are fractions of its reciprocal vectors.

```
    6.2010     0.1068    -0.0566
    2.9948     5.5430    -0.0741
    0.4180     0.5644    13.1284
```

The density was found in r²SCAN+U without spin–orbit coupling, in VASP, with plane waves to 500 eV on a 5×5×2 mesh. rVV10, which serves the forces, is left out. U − J is 1.3 eV on Cr d, as fixed by matching half of HSE06's gap in this compound. The moments were started parallel, as in the lowest of the calculated orders, and the cell ended with 8.0 μB. That state is kept at every temperature. That parts the two spins' edges by 268 meV for holes and 739 meV for electrons. Once heat disorders the moments both spins would count alike, which can double a band's effective density of states and add up to (k/e) ln 2 to the size of its Seebeck coefficient.

VASP printed these iterations, with the energy, its change and the residuals:

```
       N       E                     dE             d eps       ncg     rms          rms(c)
DAV:   1     0.226737066725E+04    0.22674E+04   -0.71448E+04 12352   0.158E+03
DAV:   2     0.189956460342E+03   -0.20774E+04   -0.19874E+04 16558   0.673E+02
DAV:   3    -0.197573921698E+03   -0.38753E+03   -0.37437E+03 20264   0.333E+02
DAV:   4    -0.230243736084E+03   -0.32670E+02   -0.31676E+02 20424   0.942E+01
DAV:   5    -0.232250144810E+03   -0.20064E+01   -0.19530E+01 20840   0.281E+01
DAV:   6    -0.232448125901E+03   -0.19798E+00   -0.19395E+00 20768   0.661E+00    0.315E+01
DAV:   7    -0.182598516979E+03    0.49850E+02   -0.70080E+01 18392   0.654E+01    0.180E+01
DAV:   8    -0.183677797125E+03   -0.10793E+01   -0.56309E+00 21872   0.182E+01    0.135E+01
DAV:   9    -0.183806226826E+03   -0.12843E+00   -0.20441E+00 21088   0.128E+01    0.680E+00
DAV:  10    -0.183744251682E+03    0.61975E-01   -0.11779E+00 21088   0.922E+00    0.350E+00
DAV:  11    -0.183864952903E+03   -0.12070E+00   -0.32443E-01 20416   0.409E+00    0.237E+00
DAV:  12    -0.183868052864E+03   -0.31000E-02   -0.48566E-02 20224   0.141E+00    0.222E+00
DAV:  13    -0.183858439688E+03    0.96132E-02   -0.24344E-02 19520   0.109E+00    0.181E+00
DAV:  14    -0.183850739499E+03    0.77002E-02   -0.37433E-02 19528   0.126E+00    0.105E+00
DAV:  15    -0.183849175962E+03    0.15635E-02   -0.12611E-02 20984   0.777E-01    0.744E-01
DAV:  16    -0.183848733880E+03    0.44208E-03   -0.66614E-03 17736   0.352E-01    0.681E-01
DAV:  17    -0.183848345245E+03    0.38863E-03   -0.10491E-03 18560   0.238E-01    0.634E-01
DAV:  18    -0.183847239939E+03    0.11053E-02   -0.61419E-04 16048   0.423E-01    0.274E-01
DAV:  19    -0.183846970532E+03    0.26941E-03   -0.11285E-03 18864   0.262E-01    0.184E-01
DAV:  20    -0.183846822942E+03    0.14759E-03   -0.53597E-04 16904   0.178E-01    0.170E-01
DAV:  21    -0.183846829648E+03   -0.67055E-05   -0.50379E-04 18032   0.111E-01    0.109E-01
DAV:  22    -0.183846856616E+03   -0.26968E-04   -0.37621E-05  9352   0.490E-02    0.788E-02
DAV:  23    -0.183846914052E+03   -0.57436E-04   -0.23949E-05  9400   0.852E-02    0.381E-02
DAV:  24    -0.183846908044E+03    0.60079E-05   -0.27290E-05  9064   0.756E-02    0.381E-02
DAV:  25    -0.183846917348E+03   -0.93037E-05   -0.26415E-05  9200   0.759E-02    0.303E-02
DAV:  26    -0.183846926820E+03   -0.94716E-05   -0.22932E-05  9000   0.767E-02    0.256E-02
DAV:  27    -0.183846924664E+03    0.21558E-05   -0.20003E-05  8664   0.636E-02
   1 F= -.18384692E+03 E0= -.18384692E+03  d E =-.427601E-59  mag=     7.9999
```

Transport needs the bands' slopes within a few kT of each edge, which a uniform mesh smooths over where a valley is narrow. So the levels were found on an 8×8×4 mesh. No band bends sharply enough near an edge to need a finer spacing there. The mesh has 132 distinct k-points. 22 valence and 4 conduction levels come within 1.2 eV of the edges, and BoltzTraP2 fitted each by a Fourier series that reaches 97 Å in real space. The density, the levels and the fit took 2070 s on 16 CPUs (AMD EPYC).

These are the levels in eV that VASP returned at those k-points, beginning with the nearest to either edge. V1 is the highest valence level and C1 the lowest conduction level.

| k | V3 | V2 | V1 | C1 | C2 | C3 |
| --- | --- | --- | --- | --- | --- | --- |
| (0, 0, 0) | 2.7315 | 2.9047 | 3.0158 | 4.5175 | 4.6132 | 5.2601 |
| (0, 0, 0.25) | 2.7396 | 2.9031 | 3.0154 | 4.5110 | 4.6114 | 5.2199 |
| (0, 0, 0.5) | 2.7478 | 2.9012 | 3.0150 | 4.5039 | 4.6096 | 5.1827 |
| (0, 0.125, 0.5) | 2.7434 | 2.8546 | 3.0128 | 4.4869 | 4.6220 | 5.2753 |
| (0, 0.25, 0.5) | 2.7322 | 2.7663 | 3.0122 | 4.4738 | 4.6164 | 5.4503 |
| (0, 0.125, 0.25) | 2.7389 | 2.8545 | 3.0096 | 4.4951 | 4.6228 | 5.3025 |
| (0, 0.25, 0.25) | 2.7308 | 2.7630 | 3.0095 | 4.4755 | 4.6135 | 5.4581 |
| (0, 0.125, −0.25) | 2.7366 | 2.8588 | 3.0087 | 4.4868 | 4.6207 | 5.3028 |
| (0, 0.375, 0.5) | 2.7203 | 2.7424 | 3.0072 | 4.4893 | 4.5765 | 5.5493 |
| (0, 0.375, 0.25) | 2.7201 | 2.7385 | 3.0067 | 4.4892 | 4.5759 | 5.5465 |
| (0.375, 0.25, −0.25) | 2.6184 | 2.8129 | 2.8959 | 4.4432 | 4.5537 | 5.5508 |
| (0, 0.125, 0) | 2.7321 | 2.8588 | 3.0055 | 4.4949 | 4.6215 | 5.3316 |
| (0.5, 0.25, 0.5) | 2.5956 | 2.8141 | 2.8565 | 4.4444 | 4.5748 | 5.5316 |
| (0.375, 0.25, 0.5) | 2.6197 | 2.8141 | 2.8945 | 4.4449 | 4.5505 | 5.5471 |
| (0, 0.25, −0.25) | 2.7303 | 2.7631 | 3.0038 | 4.4729 | 4.6181 | 5.4579 |
| (0, 0.5, 0.5) | 2.7150 | 2.7451 | 3.0036 | 4.5221 | 4.5322 | 5.5647 |
| (0.375, 0.125, 0.5) | 2.6318 | 2.8204 | 2.9017 | 4.4454 | 4.5488 | 5.5376 |
| (0.5, 0.25, −0.25) | 2.5958 | 2.8155 | 2.8564 | 4.4460 | 4.5795 | 5.5408 |
| (0, 0.25, 0) | 2.7289 | 2.7599 | 3.0011 | 4.4745 | 4.6153 | 5.4659 |
| (0, 0.5, 0.25) | 2.7160 | 2.7415 | 3.0006 | 4.5278 | 4.5354 | 5.5604 |
| (0.125, 0, 0.25) | 2.7242 | 2.8842 | 3.0004 | 4.5022 | 4.5743 | 5.3161 |
| (0.375, 0.125, −0.25) | 2.6306 | 2.8136 | 2.8945 | 4.4489 | 4.5546 | 5.5566 |
| (0, 0.375, −0.25) | 2.7213 | 2.7362 | 2.9997 | 4.4915 | 4.5837 | 5.5470 |
| (0.375, 0.125, 0.25) | 2.6282 | 2.8183 | 2.9037 | 4.4492 | 4.5460 | 5.5622 |
| (0, 0.375, 0) | 2.7212 | 2.7317 | 2.9991 | 4.4913 | 4.5832 | 5.5442 |
| (0.125, 0, 0) | 2.7185 | 2.8782 | 2.9991 | 4.5125 | 4.5760 | 5.3474 |
| (0, 0.5, 0) | 2.7169 | 2.7367 | 2.9976 | 4.5285 | 4.5438 | 5.5570 |
| (0.375, 0.25, 0) | 2.6171 | 2.8132 | 2.8910 | 4.4514 | 4.5548 | 5.5711 |
| (0.125, 0, 0.5) | 2.7324 | 2.8811 | 2.9972 | 4.5019 | 4.5719 | 5.2789 |
| (0.125, −0.125, 0.5) | 2.7261 | 2.8084 | 2.9971 | 4.4752 | 4.6011 | 5.3972 |
| (0.125, −0.125, 0.25) | 2.7203 | 2.8089 | 2.9968 | 4.4725 | 4.6006 | 5.4236 |
| (0.125, 0, −0.25) | 2.7267 | 2.8748 | 2.9961 | 4.5127 | 4.5735 | 5.3079 |
| (0.375, 0.125, 0) | 2.6270 | 2.8116 | 2.8965 | 4.4527 | 4.5519 | 5.5824 |
| (0.125, −0.25, −0.25) | 2.7112 | 2.7417 | 2.9956 | 4.4776 | 4.5958 | 5.5120 |
| (0.375, 0.25, 0.25) | 2.6184 | 2.8146 | 2.8894 | 4.4532 | 4.5515 | 5.5674 |
| (0.5, 0.25, 0.25) | 2.5952 | 2.8155 | 2.8556 | 4.4532 | 4.5740 | 5.5515 |
| (0.125, 0.125, 0.5) | 2.7288 | 2.8784 | 2.9945 | 4.5023 | 4.5770 | 5.2860 |
| (0.125, −0.125, −0.25) | 2.7232 | 2.8017 | 2.9944 | 4.4822 | 4.6015 | 5.4137 |
| (0.5, 0.25, 0) | 2.5953 | 2.8169 | 2.8553 | 4.4546 | 4.5789 | 5.5610 |
| (0.125, −0.125, 0) | 2.7174 | 2.8023 | 2.9941 | 4.4794 | 4.6011 | 5.4409 |
| (0.125, −0.25, 0.5) | 2.7128 | 2.7480 | 2.9933 | 4.4766 | 4.5963 | 5.5049 |
| (0.125, 0.125, −0.25) | 2.7224 | 2.8771 | 2.9922 | 4.5045 | 4.5767 | 5.3091 |
| (0.125, −0.25, 0) | 2.7099 | 2.7379 | 2.9917 | 4.4768 | 4.5998 | 5.5227 |
| (0.125, 0.125, 0.25) | 2.7234 | 2.8830 | 2.9901 | 4.5106 | 4.5782 | 5.3189 |
| (0.125, −0.375, −0.25) | 2.7003 | 2.7445 | 2.9894 | 4.5062 | 4.5644 | 5.5408 |
| (0.125, −0.25, 0.25) | 2.7115 | 2.7443 | 2.9894 | 4.4760 | 4.6001 | 5.5157 |
| (0.5, 0.375, −0.25) | 2.5830 | 2.8061 | 2.8424 | 4.4604 | 4.5608 | 5.5564 |
| (0.125, 0.25, 0.5) | 2.7177 | 2.8113 | 2.9883 | 4.4851 | 4.6010 | 5.4194 |
| (0.125, 0.125, 0) | 2.7170 | 2.8817 | 2.9877 | 4.5128 | 4.5776 | 5.3437 |
| (0.125, 0.375, 0.5) | 2.7055 | 2.7663 | 2.9858 | 4.4914 | 4.5875 | 5.5295 |
| (0.125, −0.375, 0.5) | 2.7029 | 2.7447 | 2.9853 | 4.5028 | 4.5620 | 5.5367 |
| (0.125, −0.375, 0) | 2.7020 | 2.7409 | 2.9849 | 4.5092 | 4.5708 | 5.5402 |
| (0.5, 0.375, 0.5) | 2.5830 | 2.8039 | 2.8385 | 4.4653 | 4.5604 | 5.5656 |
| (0.5, 0.375, 0) | 2.5825 | 2.8061 | 2.8398 | 4.4659 | 4.5623 | 5.5632 |
| (0.125, 0.5, 0.5) | 2.6984 | 2.7593 | 2.9828 | 4.5154 | 4.5507 | 5.5451 |
| (0.5, 0.125, 0.5) | 2.6135 | 2.8007 | 2.8663 | 4.4664 | 4.5601 | 5.5472 |
| (0.125, 0.5, −0.25) | 2.6991 | 2.7580 | 2.9815 | 4.5241 | 4.5537 | 5.5425 |
| (0.5, 0.125, 0.25) | 2.6132 | 2.8000 | 2.8605 | 4.4675 | 4.5556 | 5.5655 |
| (0.125, −0.375, 0.25) | 2.7049 | 2.7409 | 2.9807 | 4.5064 | 4.5677 | 5.5358 |
| (0.125, 0.25, −0.25) | 2.7153 | 2.8109 | 2.9798 | 4.4831 | 4.5991 | 5.4194 |
| (0.125, 0.375, 0.25) | 2.7062 | 2.7634 | 2.9790 | 4.4899 | 4.5828 | 5.5210 |
| (0.5, 0.125, −0.25) | 2.6134 | 2.7996 | 2.8539 | 4.4699 | 4.5624 | 5.5643 |
| (0.125, 0.5, 0.25) | 2.6998 | 2.7552 | 2.9786 | 4.5182 | 4.5502 | 5.5355 |
| (0.125, 0.25, 0.25) | 2.7165 | 2.8123 | 2.9785 | 4.4886 | 4.5978 | 5.4321 |
| (0.125, 0.375, −0.25) | 2.7063 | 2.7611 | 2.9783 | 4.4924 | 4.5911 | 5.5193 |
| (0.5, 0.375, 0.25) | 2.5825 | 2.8042 | 2.8357 | 4.4707 | 4.5620 | 5.5727 |
| (0.5, 0.125, 0) | 2.6131 | 2.7992 | 2.8476 | 4.4710 | 4.5577 | 5.5840 |
| (0.125, 0.5, 0) | 2.7005 | 2.7536 | 2.9773 | 4.5267 | 4.5535 | 5.5334 |
| (0.125, 0.375, 0) | 2.7070 | 2.7578 | 2.9713 | 4.4909 | 4.5862 | 5.5110 |
| (0.375, −0.25, 0.5) | 2.6198 | 2.8082 | 2.8707 | 4.4787 | 4.5817 | 5.4934 |
| (0.375, −0.375, 0.25) | 2.6106 | 2.8155 | 2.8595 | 4.4789 | 4.5820 | 5.5002 |
| (0.125, 0.25, 0) | 2.7140 | 2.8122 | 2.9697 | 4.4866 | 4.5959 | 5.4322 |
| (0.375, −0.375, 0.5) | 2.6100 | 2.8143 | 2.8563 | 4.4804 | 4.5799 | 5.5063 |
| (0.25, 0.125, 0.5) | 2.6853 | 2.8583 | 2.9537 | 4.4813 | 4.5306 | 5.4257 |
| (0.25, 0, 0.25) | 2.6809 | 2.8306 | 2.9574 | 4.4818 | 4.5383 | 5.4873 |
| (0.375, −0.25, 0.25) | 2.6197 | 2.8077 | 2.8721 | 4.4825 | 4.5850 | 5.5024 |
| (0.25, 0.125, −0.25) | 2.6809 | 2.8503 | 2.9526 | 4.4828 | 4.5364 | 5.4455 |
| (0.25, −0.125, 0.25) | 2.6761 | 2.7688 | 2.9524 | 4.4831 | 4.5657 | 5.5261 |
| (0.25, 0.25, −0.25) | 2.6734 | 2.8293 | 2.9362 | 4.4834 | 4.5446 | 5.4782 |
| (0.375, 0.375, −0.25) | 2.6115 | 2.7951 | 2.8710 | 4.4839 | 4.5343 | 5.5710 |
| (0.5, 0.5, 0) | 2.5787 | 2.7871 | 2.8325 | 4.4843 | 4.5386 | 5.5718 |
| (0.375, −0.25, −0.25) | 2.6194 | 2.8091 | 2.8721 | 4.4852 | 4.5797 | 5.5113 |
| (0.375, 0.375, 0) | 2.6118 | 2.7937 | 2.8619 | 4.4853 | 4.5333 | 5.5688 |
| (0.25, −0.125, 0) | 2.6748 | 2.7621 | 2.9460 | 4.4856 | 4.5659 | 5.5383 |
| (0.375, 0, 0.25) | 2.6354 | 2.7835 | 2.9003 | 4.4857 | 4.5287 | 5.5748 |
| (0.25, 0, 0.5) | 2.6878 | 2.8318 | 2.9528 | 4.4870 | 4.5371 | 5.4587 |
| (0.25, 0.25, 0.5) | 2.6759 | 2.8301 | 2.9389 | 4.4871 | 4.5450 | 5.4805 |
| (0.375, 0, 0) | 2.6356 | 2.7780 | 2.8832 | 4.4878 | 4.5302 | 5.5920 |
| (0.25, −0.125, 0.5) | 2.6805 | 2.7728 | 2.9510 | 4.4881 | 4.5651 | 5.5073 |
| (0.25, 0.125, 0.25) | 2.6801 | 2.8594 | 2.9542 | 4.4884 | 4.5303 | 5.4566 |
| (0.5, 0.5, 0.25) | 2.5790 | 2.7911 | 2.8296 | 4.4885 | 4.5394 | 5.5833 |
| (0.375, −0.25, 0) | 2.6193 | 2.8086 | 2.8734 | 4.4890 | 4.5832 | 5.5206 |
| (0.375, −0.375, 0) | 2.6102 | 2.8148 | 2.8647 | 4.4891 | 4.5826 | 5.5113 |
| (0.375, 0.375, 0.5) | 2.6111 | 2.7946 | 2.8695 | 4.4892 | 4.5354 | 5.5867 |
| (0.25, 0.125, 0) | 2.6757 | 2.8515 | 2.9531 | 4.4894 | 4.5365 | 5.4775 |
| (0.25, 0, 0) | 2.6782 | 2.8223 | 2.9484 | 4.4900 | 4.5404 | 5.5083 |
| (0.375, 0, 0.5) | 2.6393 | 2.7869 | 2.9024 | 4.4906 | 4.5313 | 5.5562 |
| (0.375, 0.375, 0.25) | 2.6113 | 2.7932 | 2.8604 | 4.4906 | 4.5345 | 5.5851 |
| (0.25, −0.125, −0.25) | 2.6792 | 2.7667 | 2.9443 | 4.4907 | 4.5652 | 5.5190 |
| (0.375, −0.375, −0.25) | 2.6097 | 2.8136 | 2.8615 | 4.4907 | 4.5803 | 5.5171 |
| (0.25, 0.25, 0) | 2.6722 | 2.8315 | 2.9246 | 4.4915 | 4.5425 | 5.4950 |
| (0.375, 0, −0.25) | 2.6394 | 2.7820 | 2.8851 | 4.4925 | 4.5329 | 5.5721 |
| (0.5, 0.5, 0.5) | 2.5793 | 2.7948 | 2.8269 | 4.4926 | 4.5403 | 5.5944 |
| (0.25, 0, −0.25) | 2.6850 | 2.8233 | 2.9437 | 4.4951 | 4.5395 | 5.4783 |
| (0.25, 0.25, 0.25) | 2.6747 | 2.8324 | 2.9273 | 4.4952 | 4.5430 | 5.4976 |
| (0.25, −0.25, 0.5) | 2.6669 | 2.7642 | 2.9397 | 4.4963 | 4.5751 | 5.5043 |
| (0.5, 0, 0) | 2.6215 | 2.7707 | 2.8482 | 4.4964 | 4.5285 | 5.5983 |
| (0.25, −0.25, 0.25) | 2.6663 | 2.7613 | 2.9401 | 4.4976 | 4.5788 | 5.5132 |
| (0.25, −0.25, −0.25) | 2.6656 | 2.7629 | 2.9427 | 4.4976 | 4.5759 | 5.5164 |
| (0.25, −0.25, 0) | 2.6650 | 2.7601 | 2.9431 | 4.4988 | 4.5797 | 5.5258 |
| (0.5, 0, 0.25) | 2.6217 | 2.7734 | 2.8634 | 4.4989 | 4.5301 | 5.5812 |
| (0.375, 0.5, 0.25) | 2.6084 | 2.7892 | 2.8569 | 4.4995 | 4.5443 | 5.5519 |
| (0.375, −0.125, 0) | 2.6321 | 2.7688 | 2.8814 | 4.4997 | 4.5468 | 5.5657 |
| (0.375, −0.125, −0.25) | 2.6343 | 2.7733 | 2.8847 | 4.5003 | 4.5471 | 5.5498 |
| (0.5, 0, 0.5) | 2.6219 | 2.7759 | 2.8778 | 4.5009 | 4.5325 | 5.5652 |
| (0.25, 0.375, 0) | 2.6662 | 2.7824 | 2.9141 | 4.5015 | 4.5510 | 5.5213 |
| (0.25, 0.375, −0.25) | 2.6652 | 2.7849 | 2.9251 | 4.5018 | 4.5564 | 5.5300 |
| (0.375, 0.5, 0) | 2.6093 | 2.7861 | 2.8601 | 4.5018 | 4.5432 | 5.5445 |
| (0.375, −0.125, 0.25) | 2.6317 | 2.7709 | 2.8915 | 4.5018 | 4.5471 | 5.5496 |
| (0.25, −0.375, 0.5) | 2.6604 | 2.7833 | 2.9281 | 4.5023 | 4.5734 | 5.4957 |
| (0.375, −0.125, 0.5) | 2.6340 | 2.7749 | 2.8949 | 4.5023 | 4.5476 | 5.5351 |
| (0.25, 0.375, 0.25) | 2.6656 | 2.7847 | 2.9179 | 4.5033 | 4.5522 | 5.5386 |
| (0.25, 0.375, 0.5) | 2.6647 | 2.7870 | 2.9288 | 4.5035 | 4.5577 | 5.5472 |
| (0.25, −0.375, 0.25) | 2.6608 | 2.7828 | 2.9276 | 4.5057 | 4.5759 | 5.4922 |
| (0.375, 0.5, 0.5) | 2.6081 | 2.7908 | 2.8589 | 4.5061 | 4.5452 | 5.5685 |
| (0.375, 0.5, −0.25) | 2.6089 | 2.7880 | 2.8619 | 4.5085 | 4.5441 | 5.5608 |
| (0.25, 0.5, 0.25) | 2.6583 | 2.7787 | 2.9219 | 4.5090 | 4.5609 | 5.5164 |
| (0.25, 0.5, 0.5) | 2.6570 | 2.7809 | 2.9262 | 4.5119 | 4.5627 | 5.5325 |
| (0.25, −0.375, −0.25) | 2.6582 | 2.7848 | 2.9339 | 4.5130 | 4.5728 | 5.5053 |
| (0.25, −0.375, 0) | 2.6585 | 2.7844 | 2.9334 | 4.5162 | 4.5758 | 5.5023 |
| (0.25, 0.5, 0) | 2.6591 | 2.7774 | 2.9227 | 4.5176 | 4.5605 | 5.5125 |
| (0.25, 0.5, −0.25) | 2.6577 | 2.7795 | 2.9270 | 4.5201 | 4.5628 | 5.5279 |

BoltzTraP2 returned 3.0158 eV for the valence band's top and 4.4329 eV for the conduction band's bottom. Their difference is a gap of 1.417 eV, against 0.893 eV in the run that relaxed the cell, which had rVV10 and other settings, and no Hubbard term. The gap is left as it is, with no hybrid's correction.

A series can swing between its points, so 40 further k-points beside the edges were calculated and kept out of the fit:

| k | V1 calculated | V1 fitted | C1 calculated | C1 fitted |
| --- | --- | --- | --- | --- |
| (0.004, −0.009, −0.011) | 3.0157 | 3.0157 | 4.5173 | 4.5173 |
| (−0.02, −0.007, 0.028) | 3.0154 | 3.0153 | 4.5175 | 4.5176 |
| (−0.012, 0.024, −0.071) | 3.0150 | 3.0150 | 4.5143 | 4.5146 |
| (−0.051, 0.044, 0.057) | 3.0107 | 3.0109 | 4.5099 | 4.5112 |
| (0.004, −0.009, 0.239) | 3.0154 | 3.0154 | 4.5105 | 4.5106 |
| (−0.02, −0.007, 0.278) | 3.0148 | 3.0148 | 4.5103 | 4.5105 |
| (−0.012, 0.024, 0.179) | 3.0147 | 3.0147 | 4.5138 | 4.5141 |
| (−0.051, 0.044, 0.307) | 3.0104 | 3.0107 | 4.5051 | 4.5067 |
| (0.004, −0.009, 0.489) | 3.0149 | 3.0150 | 4.5037 | 4.5037 |
| (−0.02, −0.007, −0.472) | 3.0146 | 3.0146 | 4.5041 | 4.5042 |
| (−0.012, 0.024, 0.429) | 3.0145 | 3.0146 | 4.5041 | 4.5044 |
| (−0.051, 0.044, −0.443) | 3.0113 | 3.0116 | 4.4962 | 4.4975 |
| (0.004, 0.116, 0.489) | 3.0128 | 3.0129 | 4.4893 | 4.4895 |
| (−0.02, 0.119, −0.472) | 3.0126 | 3.0126 | 4.4850 | 4.4851 |
| (−0.012, 0.149, 0.429) | 3.0128 | 3.0127 | 4.4832 | 4.4829 |
| (−0.051, 0.169, −0.443) | 3.0103 | 3.0102 | 4.4732 | 4.4729 |
| (0.004, 0.241, 0.489) | 3.0125 | 3.0124 | 4.4742 | 4.4742 |
| (−0.02, 0.244, −0.472) | 3.0117 | 3.0117 | 4.4724 | 4.4724 |
| (−0.012, 0.274, 0.429) | 3.0126 | 3.0126 | 4.4743 | 4.4737 |
| (−0.051, 0.294, −0.443) | 3.0061 | 3.0061 | 4.4766 | 4.4753 |
| (0.379, 0.116, 0.489) | 2.9003 | 2.9004 | 4.4475 | 4.4476 |
| (0.355, 0.119, −0.472) | 2.9088 | 2.9092 | 4.4480 | 4.4491 |
| (0.363, 0.149, 0.429) | 2.9082 | 2.9083 | 4.4431 | 4.4438 |
| (0.324, 0.169, −0.443) | 2.9223 | 2.9227 | 4.4486 | 4.4516 |
| (0.379, 0.241, 0.489) | 2.8946 | 2.8945 | 4.4427 | 4.4424 |
| (0.355, 0.244, −0.472) | 2.9025 | 2.9031 | 4.4479 | 4.4488 |
| (0.363, 0.274, 0.429) | 2.8913 | 2.8919 | 4.4571 | 4.4580 |
| (0.324, 0.294, −0.443) | 2.9041 | 2.9050 | 4.4731 | 4.4744 |
| (0.379, 0.241, −0.261) | 2.8962 | 2.8959 | 4.4409 | 4.4407 |
| (0.355, 0.244, −0.222) | 2.9027 | 2.9032 | 4.4474 | 4.4483 |
| (0.363, 0.274, −0.321) | 2.8958 | 2.8963 | 4.4508 | 4.4520 |
| (0.324, 0.294, −0.193) | 2.9004 | 2.9012 | 4.4711 | 4.4724 |
| (−0.496, 0.241, 0.489) | 2.8559 | 2.8567 | 4.4455 | 4.4455 |
| (0.48, 0.244, −0.472) | 2.8628 | 2.8612 | 4.4403 | 4.4400 |
| (0.488, 0.274, 0.429) | 2.8574 | 2.8554 | 4.4460 | 4.4455 |
| (0.449, 0.294, −0.443) | 2.8664 | 2.8634 | 4.4433 | 4.4422 |
| (−0.496, 0.241, −0.261) | 2.8550 | 2.8559 | 4.4471 | 4.4470 |
| (0.48, 0.244, −0.222) | 2.8625 | 2.8607 | 4.4433 | 4.4428 |
| (0.488, 0.274, −0.321) | 2.8596 | 2.8574 | 4.4421 | 4.4418 |
| (0.449, 0.294, −0.193) | 2.8673 | 2.8645 | 4.4442 | 4.4431 |

Over all the bands, weighted by how near each level is to its edge, the root mean square miss is 0.8 meV. The series overshoots the calculated edges by 10 meV at most.

#### Valleys and band edges

A valley is a minimum of a band's distance from the gap. Minima with a barrier of under 15 meV between them count as one valley, which is placed at a point of symmetry if it holds one, and its depth is that of its lowest point. These lie within 0.3 eV of their edge. Copies are those that symmetry makes, less any that are joined in that way, and more copies or bands hold more carriers at the same energy. Each band here holds one electron to a cell, since the two spins are counted apart.

| Carriers | k | Depth (eV) | Copies | Bands |
| --- | --- | --- | --- | --- |
| holes | (0, 0, 0) | 0.000 | 1 | 1 |
| holes | (0, 0, 0) | 0.111 | 1 | 1 |
| holes | (0, 0, 0.5) | 0.268 | 1 | 1 |
| holes | (0, 0, 0.5) | 0.294 | 1 | 1 |
| electrons | (0.417, 0.208, −0.417) | 0.000 | 2 | 1 |
| electrons | (0.5, 0, 0) | 0.095 | 1 | 1 |
| electrons | (0, 0.5, 0.5) | 0.099 | 1 | 1 |

The highest valence band is 0.19 eV wide among the calculated points, and the lowest conduction band 0.09 eV.

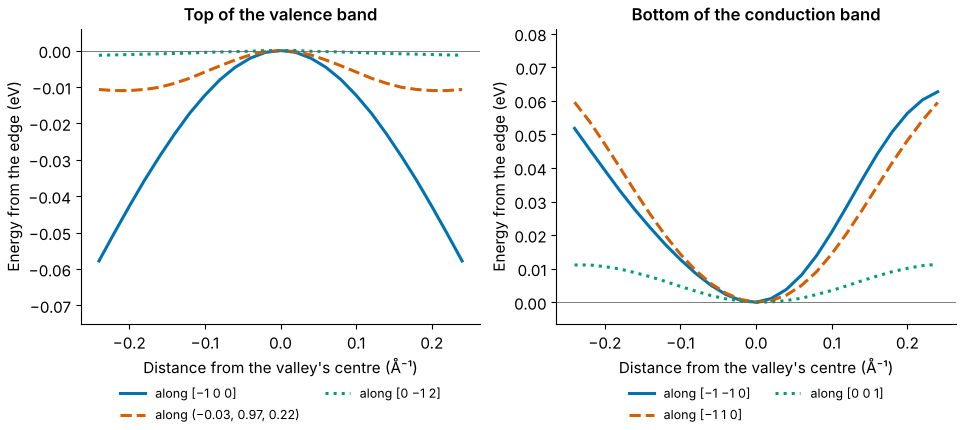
The interpolated bands of state S107 of LiCrGaCuCl6 (S12) near each edge, in r²SCAN+U, along the three principal axes of that side's conductivity. Thick lines are the band at the edge, and thin ones any of the next three that come into view. The two panels have their own scales.

The band at the holes' edge, in eV from that edge, through k = (0, 0, 0):

| Distance (Å⁻¹) | Along [−1 0 0] | Along (−0.03, 0.97, 0.22) | Along [0 −1 2] |
| --- | --- | --- | --- |
| −0.24 | −0.0578 | −0.0107 | −0.0013 |
| −0.22 | −0.0502 | −0.0110 | −0.0012 |
| −0.20 | −0.0428 | −0.0110 | −0.0011 |
| −0.18 | −0.0357 | −0.0107 | −0.0010 |
| −0.16 | −0.0291 | −0.0101 | −0.0009 |
| −0.14 | −0.0229 | −0.0090 | −0.0008 |
| −0.12 | −0.0172 | −0.0076 | −0.0007 |
| −0.10 | −0.0123 | −0.0059 | −0.0005 |
| −0.08 | −0.0080 | −0.0042 | −0.0004 |
| −0.06 | −0.0046 | −0.0026 | −0.0003 |
| −0.04 | −0.0021 | −0.0012 | −0.0002 |
| −0.02 | −0.0005 | −0.0003 | 0.0000 |
| 0.00 | 0.0000 | 0.0000 | 0.0000 |
| 0.02 | −0.0005 | −0.0003 | 0.0000 |
| 0.04 | −0.0021 | −0.0012 | −0.0002 |
| 0.06 | −0.0046 | −0.0026 | −0.0003 |
| 0.08 | −0.0080 | −0.0042 | −0.0004 |
| 0.10 | −0.0123 | −0.0059 | −0.0005 |
| 0.12 | −0.0172 | −0.0076 | −0.0007 |
| 0.14 | −0.0229 | −0.0090 | −0.0008 |
| 0.16 | −0.0291 | −0.0101 | −0.0009 |
| 0.18 | −0.0357 | −0.0107 | −0.0010 |
| 0.20 | −0.0428 | −0.0110 | −0.0011 |
| 0.22 | −0.0502 | −0.0110 | −0.0012 |
| 0.24 | −0.0578 | −0.0107 | −0.0013 |

Its rise is its mean move away from the gap at ±0.04 Å⁻¹, and a parabola has m/mₑ = 3.81 eV Å² × k² over that rise. These masses are the fitted series' at this one point, and the next section's average over all the warm carriers.

| Along | Rise (meV) | Mass (mₑ) |
| --- | --- | --- |
| [−1 0 0] | 2.10 | 2.9 |
| (−0.03, 0.97, 0.22) | 1.20 | 5.1 |
| [0 −1 2] | 0.20 | flat |

The band at the electrons' edge, in eV from that edge, through k = (0.417, 0.208, −0.417):

| Distance (Å⁻¹) | Along [−1 −1 0] | Along [−1 1 0] | Along [0 0 1] |
| --- | --- | --- | --- |
| −0.24 | 0.0518 | 0.0596 | 0.0111 |
| −0.22 | 0.0455 | 0.0538 | 0.0111 |
| −0.20 | 0.0393 | 0.0471 | 0.0106 |
| −0.18 | 0.0332 | 0.0401 | 0.0099 |
| −0.16 | 0.0275 | 0.0330 | 0.0088 |
| −0.14 | 0.0222 | 0.0262 | 0.0076 |
| −0.12 | 0.0172 | 0.0199 | 0.0062 |
| −0.10 | 0.0127 | 0.0143 | 0.0047 |
| −0.08 | 0.0086 | 0.0095 | 0.0033 |
| −0.06 | 0.0051 | 0.0056 | 0.0020 |
| −0.04 | 0.0023 | 0.0027 | 0.0010 |
| −0.02 | 0.0005 | 0.0008 | 0.0004 |
| 0.00 | 0.0000 | 0.0000 | 0.0000 |
| 0.02 | 0.0011 | 0.0005 | 0.0001 |
| 0.04 | 0.0038 | 0.0021 | 0.0005 |
| 0.06 | 0.0081 | 0.0050 | 0.0012 |
| 0.08 | 0.0139 | 0.0091 | 0.0023 |
| 0.10 | 0.0209 | 0.0144 | 0.0035 |
| 0.12 | 0.0286 | 0.0206 | 0.0049 |
| 0.14 | 0.0365 | 0.0274 | 0.0064 |
| 0.16 | 0.0441 | 0.0345 | 0.0078 |
| 0.18 | 0.0508 | 0.0416 | 0.0091 |
| 0.20 | 0.0563 | 0.0482 | 0.0101 |
| 0.22 | 0.0603 | 0.0542 | 0.0109 |
| 0.24 | 0.0627 | 0.0595 | 0.0113 |

Its rises and masses are found in the same way. A rise that is smaller than the fit's miss gives only a rough mass.

| Along | Rise (meV) | Mass (mₑ) |
| --- | --- | --- |
| [−1 −1 0] | 3.05 | 2.0 |
| [−1 1 0] | 2.40 | 2.5 |
| [0 0 1] | 0.75 | 8.1 |

#### Effective masses

The mass that counts for conduction averages over every valley and band that the carriers occupy. With one time τ between collisions, σ = ne²τ/m, so the calculated σ/τ and n give the tensor 1/m without any knowledge of τ.

For holes at 300 K, BoltzTraP2 returned these densities and conductivities, with σ/τ in 10¹⁶ S/(m s):

| Fermi level into the band (eV) | Holes per cm³ | xx | xy | xz | yy | yz | zz |
| --- | --- | --- | --- | --- | --- | --- | --- |
| −0.270 | 1.26×10¹⁶ | 0.0098 | 0.0003 | −0.0002 | 0.0005 | 0.0000 | 0.0003 |
| −0.250 | 2.74×10¹⁶ | 0.0212 | 0.0007 | −0.0004 | 0.0010 | 0.0001 | 0.0007 |
| −0.230 | 5.93×10¹⁶ | 0.0460 | 0.0015 | −0.0008 | 0.0022 | 0.0001 | 0.0015 |
| −0.210 | 1.29×10¹⁷ | 0.0996 | 0.0033 | −0.0017 | 0.0048 | 0.0003 | 0.0032 |
| −0.190 | 2.79×10¹⁷ | 0.2159 | 0.0072 | −0.0038 | 0.0105 | 0.0007 | 0.0069 |
| −0.170 | 6.04×10¹⁷ | 0.4677 | 0.0155 | −0.0082 | 0.0228 | 0.0015 | 0.0150 |
| −0.150 | 1.31×10¹⁸ | 1.0129 | 0.0336 | −0.0177 | 0.0493 | 0.0032 | 0.0325 |
| −0.130 | 2.83×10¹⁸ | 2.1910 | 0.0727 | −0.0383 | 0.1065 | 0.0068 | 0.0703 |
| −0.110 | 6.11×10¹⁸ | 4.7285 | 0.1565 | −0.0825 | 0.2297 | 0.0147 | 0.1514 |
| −0.090 | 1.31×10¹⁹ | 10.1534 | 0.3342 | −0.1768 | 0.4924 | 0.0312 | 0.3235 |
| −0.070 | 2.79×10¹⁹ | 21.5711 | 0.7020 | −0.3740 | 1.0422 | 0.0651 | 0.6802 |
| −0.050 | 5.83×10¹⁹ | 44.8414 | 1.4253 | −0.7710 | 2.1513 | 0.1298 | 1.3845 |

Between those rows, the 1.0×10¹⁷ holes per cm³ of a net doping of 10¹⁷ have this σ/τ, in the same unit:

```
    0.077484     0.002576    -0.001354
    0.002576     0.003771     0.000243
   -0.001354     0.000243     0.002491
```

Dividing by ne²/mₑ = 0.2818, also in that unit, gives 1/m in 1/mₑ:

```
    0.27497     0.00914    -0.00480
    0.00914     0.01338     0.00086
   -0.00480     0.00086     0.00884
```

Its principal masses are 3.6 along [1 0 0], over 30 along (−0.03, 0.97, 0.22) and over 30 along [0 −1 2]. The conductivity mass of grains side by side is their harmonic mean, 10.1 mₑ. The Fermi level lies 0.216 eV from the edge, inside the gap, where one parabolic band of free electrons would hold 5.79×10¹⁵ per cm³. The density-of-states mass is therefore (1.00×10¹⁷/5.79×10¹⁵)^(2/3) = 6.68 mₑ.

With four different tenths of the k-points left out of the fit, though never the two at the edges, the conductivity mass is 10.13, 10.12, 10.06 and 10.11. Its largest change, 0.035 mₑ, is taken as the error from the sampling.

For electrons at 300 K, BoltzTraP2 returned these densities and conductivities, with σ/τ in 10¹⁶ S/(m s):

| Fermi level into the band (eV) | Electrons per cm³ | xx | xy | xz | yy | yz | zz |
| --- | --- | --- | --- | --- | --- | --- | --- |
| −0.267 | 1.18×10¹⁶ | 0.0043 | 0.0001 | 0.0000 | 0.0041 | −0.0002 | 0.0003 |
| −0.247 | 2.55×10¹⁶ | 0.0093 | 0.0003 | 0.0000 | 0.0090 | −0.0004 | 0.0007 |
| −0.227 | 5.53×10¹⁶ | 0.0202 | 0.0006 | −0.0001 | 0.0194 | −0.0008 | 0.0015 |
| −0.207 | 1.20×10¹⁷ | 0.0438 | 0.0012 | −0.0002 | 0.0421 | −0.0018 | 0.0033 |
| −0.187 | 2.60×10¹⁷ | 0.0950 | 0.0027 | −0.0005 | 0.0912 | −0.0038 | 0.0071 |
| −0.167 | 5.63×10¹⁷ | 0.2058 | 0.0058 | −0.0011 | 0.1975 | −0.0082 | 0.0154 |
| −0.147 | 1.22×10¹⁸ | 0.4457 | 0.0126 | −0.0023 | 0.4278 | −0.0178 | 0.0334 |
| −0.127 | 2.64×10¹⁸ | 0.9639 | 0.0274 | −0.0050 | 0.9254 | −0.0386 | 0.0721 |
| −0.107 | 5.71×10¹⁸ | 2.0794 | 0.0594 | −0.0107 | 1.9974 | −0.0832 | 0.1556 |
| −0.087 | 1.23×10¹⁹ | 4.4608 | 0.1287 | −0.0229 | 4.2901 | −0.1783 | 0.3334 |
| −0.067 | 2.64×10¹⁹ | 9.4580 | 0.2786 | −0.0484 | 9.1193 | −0.3778 | 0.7055 |
| −0.047 | 5.60×10¹⁹ | 19.5791 | 0.6023 | −0.0995 | 18.9775 | −0.7809 | 1.4553 |

Between those rows, the 1.0×10¹⁷ electrons per cm³ of a net doping of 10¹⁷ have this σ/τ, in the same unit:

```
    0.036590     0.001037    -0.000188
    0.001037     0.035111    -0.001464
   -0.000188    -0.001464     0.002740
```

Dividing by ne²/mₑ = 0.2818, also in that unit, gives 1/m in 1/mₑ:

```
    0.12985     0.00368    -0.00067
    0.00368     0.12460    -0.00520
   -0.00067    -0.00520     0.00972
```

Its principal masses are 7.6 along [1 1 0], 8.1 along [−1 1 0] and over 30 along [0 0 1]. The conductivity mass of grains side by side is their harmonic mean, 11.4 mₑ. The Fermi level lies 0.212 eV from the edge, inside the gap, where one parabolic band of free electrons would hold 6.95×10¹⁵ per cm³. The density-of-states mass is therefore (1.00×10¹⁷/6.95×10¹⁵)^(2/3) = 5.92 mₑ.

With four different tenths of the k-points left out of the fit, though never the two at the edges, the conductivity mass is 11.39, 11.40, 11.44 and 11.27. Its largest change, 0.084 mₑ, is taken as the error from the sampling. BoltzTraP2's four fits and sums, for both carriers, took 30 s on 4 CPUs (AMD EPYC).

Hotter carriers reach further from the edge, where a band is no longer a parabola and other valleys begin:

| Carriers | T (K) | Lightest | Middle | Heaviest | Conductivity mass | Density-of-states mass |
| --- | --- | --- | --- | --- | --- | --- |
| holes | 300 | 3.63 | over 30 | over 30 | 10.1 | 6.68 |
| holes | 600 | 4.88 | over 30 | over 30 | 13.0 | 5.01 |
| holes | 900 | 6.79 | over 30 | over 30 | 17.2 | 4.40 |
| electrons | 300 | 7.59 | 8.14 | over 30 | 11.4 | 5.92 |
| electrons | 600 | 14.6 | 17.3 | over 30 | 23.0 | 5.82 |
| electrons | 900 | 21.1 | 26.4 | over 30 | over 30 | 5.17 |

#### The undoped crystal

A band holds carriers as N = 2(m kT/2πħ²)^(3/2) levels at its edge would, with m the density-of-states mass above. Heat then excites nᵢ = √(N_c N_v) exp(−E_g/2kT) of each kind. The gap is 1.417 eV, as these bands have it, and is kept at its value for atoms at rest.

| T (K) | N_c (per cm³) | N_v (per cm³) | E_g/2kT | nᵢ (per cm³) | Fermi level above the valence top (eV) |
| --- | --- | --- | --- | --- | --- |
| 300 | 3.61×10²⁰ | 4.33×10²⁰ | 27.41 | 4.95×10⁸ | 0.711 |
| 600 | 9.96×10²⁰ | 7.96×10²⁰ | 13.70 | 9.95×10¹⁴ | 0.703 |
| 900 | 1.53×10²¹ | 1.20×10²¹ | 9.14 | 1.46×10¹⁷ | 0.699 |

### Ordering S12

#### The bands

The cell, in Å, is the one relaxed in r²SCAN+rVV10, with 20 atoms. Tensors below are in its Cartesian frame, directions in square brackets are the nearest short multiples of its vectors, within 8°, and k-points are fractions of its reciprocal vectors.

```
    6.1973     0.0068    -0.0163
    3.0843     5.4878    -0.0041
    0.3483     0.4474    13.1191
```

The density was found in r²SCAN+U without spin–orbit coupling, in VASP, with plane waves to 500 eV on a 5×5×2 mesh. rVV10, which serves the forces, is left out. U − J is 1.3 eV on Cr d, as fixed by matching half of HSE06's gap in this compound. The moments were started parallel, as in the lowest of the calculated orders, and the cell ended with 8.0 μB. That state is kept at every temperature. That parts the two spins' edges by 273 meV for holes and 747 meV for electrons. Once heat disorders the moments both spins would count alike, which can double a band's effective density of states and add up to (k/e) ln 2 to the size of its Seebeck coefficient.

VASP printed these iterations, with the energy, its change and the residuals:

```
       N       E                     dE             d eps       ncg     rms          rms(c)
DAV:   1     0.227763854135E+04    0.22776E+04   -0.71496E+04 12336   0.158E+03
DAV:   2     0.191121754331E+03   -0.20865E+04   -0.19970E+04 16476   0.672E+02
DAV:   3    -0.197170892256E+03   -0.38829E+03   -0.37513E+03 20212   0.334E+02
DAV:   4    -0.230214459370E+03   -0.33044E+02   -0.32067E+02 20408   0.953E+01
DAV:   5    -0.232234311682E+03   -0.20199E+01   -0.19601E+01 20680   0.283E+01
DAV:   6    -0.232437036702E+03   -0.20273E+00   -0.19848E+00 20600   0.674E+00    0.316E+01
DAV:   7    -0.182597123934E+03    0.49840E+02   -0.70271E+01 18408   0.655E+01    0.180E+01
DAV:   8    -0.183676138955E+03   -0.10790E+01   -0.56249E+00 21824   0.182E+01    0.136E+01
DAV:   9    -0.183800928520E+03   -0.12479E+00   -0.20573E+00 21128   0.129E+01    0.680E+00
DAV:  10    -0.183738833694E+03    0.62095E-01   -0.11743E+00 21144   0.924E+00    0.349E+00
DAV:  11    -0.183858037970E+03   -0.11920E+00   -0.32136E-01 20400   0.407E+00    0.237E+00
DAV:  12    -0.183861299748E+03   -0.32618E-02   -0.49478E-02 20264   0.142E+00    0.226E+00
DAV:  13    -0.183852567586E+03    0.87322E-02   -0.19769E-02 19656   0.961E-01    0.192E+00
DAV:  14    -0.183843541289E+03    0.90263E-02   -0.36764E-02 19128   0.129E+00    0.100E+00
DAV:  15    -0.183842593844E+03    0.94744E-03   -0.14870E-02 21256   0.815E-01    0.785E-01
DAV:  16    -0.183842321490E+03    0.27235E-03   -0.59057E-03 16800   0.322E-01    0.766E-01
DAV:  17    -0.183841917080E+03    0.40441E-03   -0.92097E-04 18784   0.246E-01    0.731E-01
DAV:  18    -0.183840505070E+03    0.14120E-02   -0.73908E-04 16280   0.456E-01    0.325E-01
DAV:  19    -0.183839898207E+03    0.60686E-03   -0.16932E-03 19176   0.363E-01    0.278E-01
DAV:  20    -0.183839935915E+03   -0.37709E-04   -0.12951E-03 18024   0.151E-01    0.175E-01
DAV:  21    -0.183839903352E+03    0.32563E-04   -0.11227E-04 11208   0.885E-02    0.161E-01
DAV:  22    -0.183839936550E+03   -0.33197E-04   -0.99430E-05 10680   0.137E-01    0.575E-02
DAV:  23    -0.183839959972E+03   -0.23422E-04   -0.36181E-04 15056   0.115E-01    0.502E-02
DAV:  24    -0.183839968533E+03   -0.85609E-05   -0.67011E-05  9496   0.764E-02    0.480E-02
DAV:  25    -0.183839979556E+03   -0.11023E-04   -0.20770E-05  9176   0.774E-02    0.450E-02
DAV:  26    -0.183839979455E+03    0.10112E-06   -0.17185E-05  8792   0.617E-02
   1 F= -.18383998E+03 E0= -.18383998E+03  d E =-.141816E-63  mag=     7.9999
```

Transport needs the bands' slopes within a few kT of each edge, which a uniform mesh smooths over where a valley is narrow. So the levels were found on an 8×8×4 mesh. No band bends sharply enough near an edge to need a finer spacing there. The mesh has 132 distinct k-points. 22 valence and 4 conduction levels come within 1.2 eV of the edges, and BoltzTraP2 fitted each by a Fourier series that reaches 97 Å in real space. The density, the levels and the fit took 2311 s on 16 CPUs (AMD EPYC).

These are the levels in eV that VASP returned at those k-points, beginning with the nearest to either edge. V1 is the highest valence level and C1 the lowest conduction level.

| k | V3 | V2 | V1 | C1 | C2 | C3 |
| --- | --- | --- | --- | --- | --- | --- |
| (0, 0, 0) | 2.7564 | 2.9327 | 3.0461 | 4.5471 | 4.6433 | 5.2970 |
| (0, 0, 0.25) | 2.7645 | 2.9309 | 3.0457 | 4.5405 | 4.6418 | 5.2569 |
| (0, 0, 0.5) | 2.7726 | 2.9290 | 3.0452 | 4.5335 | 4.6402 | 5.2195 |
| (0, 0.125, 0.5) | 2.7681 | 2.8826 | 3.0424 | 4.5165 | 4.6521 | 5.3123 |
| (0, 0.25, 0.5) | 2.7568 | 2.7944 | 3.0411 | 4.5034 | 4.6461 | 5.4870 |
| (0, 0.125, 0.25) | 2.7636 | 2.8824 | 3.0394 | 4.5247 | 4.6528 | 5.3395 |
| (0, 0.25, 0.25) | 2.7554 | 2.7909 | 3.0385 | 4.5050 | 4.6433 | 5.4952 |
| (0, 0.125, −0.25) | 2.7614 | 2.8869 | 3.0382 | 4.5164 | 4.6510 | 5.3398 |
| (0.375, 0.25, −0.25) | 2.6433 | 2.8427 | 2.9252 | 4.4728 | 4.5832 | 5.5875 |
| (0, 0.375, 0.5) | 2.7446 | 2.7688 | 3.0354 | 4.5188 | 4.6059 | 5.5853 |
| (0, 0.125, 0) | 2.7569 | 2.8869 | 3.0352 | 4.5245 | 4.6516 | 5.3687 |
| (0, 0.375, 0.25) | 2.7445 | 2.7646 | 3.0349 | 4.5185 | 4.6055 | 5.5825 |
| (0.5, 0.25, 0.5) | 2.6206 | 2.8440 | 2.8858 | 4.4743 | 4.6040 | 5.5664 |
| (0.375, 0.25, 0.5) | 2.6446 | 2.8439 | 2.9238 | 4.4745 | 4.5800 | 5.5838 |
| (0.375, 0.125, 0.5) | 2.6570 | 2.8498 | 2.9311 | 4.4746 | 4.5786 | 5.5736 |
| (0.5, 0.25, −0.25) | 2.6208 | 2.8454 | 2.8855 | 4.4761 | 4.6086 | 5.5758 |
| (0, 0.25, −0.25) | 2.7549 | 2.7916 | 3.0325 | 4.5024 | 4.6481 | 5.4945 |
| (0, 0.5, 0.5) | 2.7393 | 2.7719 | 3.0315 | 4.5542 | 4.5588 | 5.5996 |
| (0.375, 0.125, −0.25) | 2.6557 | 2.8431 | 2.9238 | 4.4783 | 4.5842 | 5.5927 |
| (0.375, 0.125, 0.25) | 2.6533 | 2.8478 | 2.9332 | 4.4784 | 4.5758 | 5.5981 |
| (0.125, 0, 0.25) | 2.7490 | 2.9124 | 3.0303 | 4.5319 | 4.6042 | 5.3531 |
| (0, 0.25, 0) | 2.7535 | 2.7882 | 3.0299 | 4.5039 | 4.6454 | 5.5027 |
| (0.125, 0, 0) | 2.7434 | 2.9064 | 3.0291 | 4.5424 | 4.6056 | 5.3844 |
| (0, 0.5, 0.25) | 2.7404 | 2.7683 | 3.0284 | 4.5576 | 4.5644 | 5.5956 |
| (0, 0.375, −0.25) | 2.7458 | 2.7626 | 3.0277 | 4.5209 | 4.6133 | 5.5824 |
| (0.375, 0.25, 0) | 2.6420 | 2.8432 | 2.9201 | 4.4811 | 4.5841 | 5.6078 |
| (0, 0.375, 0) | 2.7456 | 2.7577 | 3.0272 | 4.5204 | 4.6131 | 5.5800 |
| (0.125, 0, 0.5) | 2.7573 | 2.9092 | 3.0271 | 4.5315 | 4.6021 | 5.3159 |
| (0.375, 0.125, 0) | 2.6521 | 2.8413 | 2.9259 | 4.4821 | 4.5814 | 5.6185 |
| (0.125, −0.125, 0.5) | 2.7508 | 2.8366 | 3.0263 | 4.5050 | 4.6305 | 5.4337 |
| (0.125, −0.125, 0.25) | 2.7450 | 2.8371 | 3.0261 | 4.5022 | 4.6302 | 5.4604 |
| (0.125, 0, −0.25) | 2.7515 | 2.9029 | 3.0260 | 4.5424 | 4.6034 | 5.3448 |
| (0.375, 0.25, 0.25) | 2.6434 | 2.8445 | 2.9186 | 4.4829 | 4.5808 | 5.6039 |
| (0.5, 0.25, 0.25) | 2.6201 | 2.8457 | 2.8846 | 4.4832 | 4.6031 | 5.5863 |
| (0, 0.5, 0) | 2.7414 | 2.7636 | 3.0253 | 4.5570 | 4.5742 | 5.5917 |
| (0.125, 0.125, 0.5) | 2.7536 | 2.9064 | 3.0245 | 4.5312 | 4.6078 | 5.3233 |
| (0.125, −0.25, −0.25) | 2.7357 | 2.7701 | 3.0243 | 4.5074 | 4.6251 | 5.5479 |
| (0.5, 0.25, 0) | 2.6203 | 2.8471 | 2.8843 | 4.4848 | 4.6079 | 5.5962 |
| (0.125, −0.125, −0.25) | 2.7479 | 2.8299 | 3.0237 | 4.5121 | 4.6310 | 5.4504 |
| (0.125, −0.125, 0) | 2.7421 | 2.8304 | 3.0236 | 4.5092 | 4.6306 | 5.4778 |
| (0.125, 0.125, −0.25) | 2.7473 | 2.9053 | 3.0220 | 4.5334 | 4.6075 | 5.3464 |
| (0.125, −0.25, 0.5) | 2.7373 | 2.7763 | 3.0219 | 4.5065 | 4.6253 | 5.5407 |
| (0.125, −0.25, 0) | 2.7344 | 2.7662 | 3.0205 | 4.5065 | 4.6292 | 5.5587 |
| (0.125, 0.125, 0.25) | 2.7482 | 2.9111 | 3.0201 | 4.5398 | 4.6086 | 5.3559 |
| (0.125, −0.25, 0.25) | 2.7361 | 2.7725 | 3.0180 | 4.5058 | 4.6294 | 5.5515 |
| (0.5, 0.375, −0.25) | 2.6079 | 2.8353 | 2.8726 | 4.4908 | 4.5899 | 5.5918 |
| (0.125, 0.25, 0.5) | 2.7423 | 2.8391 | 3.0177 | 4.5141 | 4.6315 | 5.4565 |
| (0.125, 0.125, 0) | 2.7419 | 2.9099 | 3.0176 | 4.5419 | 4.6080 | 5.3809 |
| (0.125, −0.375, −0.25) | 2.7245 | 2.7731 | 3.0175 | 4.5364 | 4.5931 | 5.5757 |
| (0.125, 0.375, 0.5) | 2.7299 | 2.7934 | 3.0144 | 4.5204 | 4.6177 | 5.5660 |
| (0.125, −0.375, 0.5) | 2.7259 | 2.7735 | 3.0133 | 4.5333 | 4.5903 | 5.5715 |
| (0.5, 0.375, 0.5) | 2.6080 | 2.8332 | 2.8685 | 4.4957 | 4.5893 | 5.6008 |
| (0.5, 0.125, 0.5) | 2.6385 | 2.8293 | 2.8966 | 4.4958 | 4.5898 | 5.5810 |
| (0.125, −0.375, 0) | 2.7260 | 2.7697 | 3.0129 | 4.5392 | 4.5997 | 5.5751 |
| (0.5, 0.375, 0) | 2.6074 | 2.8351 | 2.8701 | 4.4964 | 4.5911 | 5.5985 |
| (0.5, 0.125, 0.25) | 2.6383 | 2.8286 | 2.8910 | 4.4967 | 4.5855 | 5.5996 |
| (0.125, 0.5, 0.5) | 2.7228 | 2.7869 | 3.0109 | 4.5455 | 4.5797 | 5.5804 |
| (0.125, 0.5, −0.25) | 2.7234 | 2.7857 | 3.0095 | 4.5537 | 4.5831 | 5.5776 |
| (0.5, 0.125, −0.25) | 2.6385 | 2.8280 | 2.8844 | 4.4993 | 4.5920 | 5.5985 |
| (0.125, 0.25, −0.25) | 2.7399 | 2.8390 | 3.0089 | 4.5120 | 4.6299 | 5.4567 |
| (0.125, −0.375, 0.25) | 2.7278 | 2.7700 | 3.0086 | 4.5367 | 4.5962 | 5.5707 |
| (0.5, 0.125, 0) | 2.6382 | 2.8277 | 2.8781 | 4.5003 | 4.5875 | 5.6185 |
| (0.125, 0.25, 0.25) | 2.7411 | 2.8400 | 3.0079 | 4.5175 | 4.6283 | 5.4694 |
| (0.125, 0.375, 0.25) | 2.7306 | 2.7903 | 3.0077 | 4.5188 | 4.6131 | 5.5579 |
| (0.5, 0.375, 0.25) | 2.6075 | 2.8333 | 2.8658 | 4.5012 | 4.5907 | 5.6080 |
| (0.125, 0.375, −0.25) | 2.7308 | 2.7884 | 3.0067 | 4.5213 | 4.6215 | 5.5555 |
| (0.125, 0.5, 0.25) | 2.7242 | 2.7828 | 3.0066 | 4.5482 | 4.5792 | 5.5709 |
| (0.125, 0.5, 0) | 2.7249 | 2.7813 | 3.0052 | 4.5561 | 4.5831 | 5.5686 |
| (0.125, 0.375, 0) | 2.7314 | 2.7849 | 2.9998 | 4.5198 | 4.6167 | 5.5477 |
| (0.375, −0.25, 0.5) | 2.6444 | 2.8371 | 2.9000 | 4.5091 | 4.6104 | 5.5273 |
| (0.375, −0.375, 0.25) | 2.6351 | 2.8443 | 2.8890 | 4.5095 | 4.6107 | 5.5346 |
| (0.125, 0.25, 0) | 2.7386 | 2.8402 | 2.9989 | 4.5155 | 4.6266 | 5.4695 |
| (0.25, 0.125, 0.5) | 2.7102 | 2.8871 | 2.9833 | 4.5102 | 4.5610 | 5.4630 |
| (0.25, 0, 0.25) | 2.7058 | 2.8591 | 2.9872 | 4.5109 | 4.5682 | 5.5241 |
| (0.375, −0.375, 0.5) | 2.6346 | 2.8431 | 2.8857 | 4.5111 | 4.6086 | 5.5409 |
| (0.25, 0.25, −0.25) | 2.6981 | 2.8578 | 2.9658 | 4.5119 | 4.5755 | 5.5156 |
| (0.25, 0.125, −0.25) | 2.7058 | 2.8792 | 2.9822 | 4.5120 | 4.5664 | 5.4828 |
| (0.25, −0.125, 0.25) | 2.7008 | 2.7971 | 2.9819 | 4.5126 | 4.5952 | 5.5618 |
| (0.375, −0.25, 0.25) | 2.6443 | 2.8365 | 2.9015 | 4.5131 | 4.6136 | 5.5363 |
| (0.375, 0.375, −0.25) | 2.6363 | 2.8237 | 2.9011 | 4.5136 | 4.5640 | 5.6071 |
| (0.375, 0, 0.25) | 2.6605 | 2.8119 | 2.9306 | 4.5138 | 4.5595 | 5.6098 |
| (0.5, 0.5, 0) | 2.6035 | 2.8150 | 2.8639 | 4.5149 | 4.5673 | 5.6071 |
| (0.25, −0.125, 0) | 2.6996 | 2.7904 | 2.9755 | 4.5151 | 4.5955 | 5.5741 |
| (0.375, 0.375, 0) | 2.6365 | 2.8223 | 2.8921 | 4.5151 | 4.5629 | 5.6054 |
| (0.375, −0.25, −0.25) | 2.6441 | 2.8380 | 2.9015 | 4.5155 | 4.6086 | 5.5453 |
| (0.25, 0.25, 0.5) | 2.7006 | 2.8585 | 2.9687 | 4.5156 | 4.5757 | 5.5179 |
| (0.375, 0, 0) | 2.6606 | 2.8065 | 2.9134 | 4.5160 | 4.5610 | 5.6272 |
| (0.25, 0, 0.5) | 2.7127 | 2.8603 | 2.9824 | 4.5161 | 4.5671 | 5.4953 |
| (0.25, 0.125, 0.25) | 2.7050 | 2.8884 | 2.9838 | 4.5175 | 4.5604 | 5.4936 |
| (0.25, −0.125, 0.5) | 2.7052 | 2.8013 | 2.9803 | 4.5178 | 4.5943 | 5.5430 |
| (0.25, 0.125, 0) | 2.7006 | 2.8806 | 2.9826 | 4.5188 | 4.5662 | 5.5151 |
| (0.375, 0, 0.5) | 2.6644 | 2.8153 | 2.9325 | 4.5189 | 4.5619 | 5.5910 |
| (0.375, 0.375, 0.5) | 2.6358 | 2.8233 | 2.8997 | 4.5190 | 4.5649 | 5.6232 |
| (0.5, 0.5, 0.25) | 2.6039 | 2.8191 | 2.8610 | 4.5192 | 4.5679 | 5.6189 |
| (0.25, 0, 0) | 2.7031 | 2.8507 | 2.9782 | 4.5194 | 4.5701 | 5.5452 |
| (0.375, −0.25, 0) | 2.6440 | 2.8374 | 2.9029 | 4.5195 | 4.6118 | 5.5548 |
| (0.375, −0.375, 0) | 2.6348 | 2.8435 | 2.8943 | 4.5199 | 4.6111 | 5.5457 |
| (0.25, 0.25, 0) | 2.6969 | 2.8602 | 2.9541 | 4.5201 | 4.5733 | 5.5325 |
| (0.25, −0.125, −0.25) | 2.7040 | 2.7952 | 2.9736 | 4.5203 | 4.5947 | 5.5548 |
| (0.375, 0.375, 0.25) | 2.6361 | 2.8220 | 2.8906 | 4.5205 | 4.5637 | 5.6217 |
| (0.375, 0, −0.25) | 2.6645 | 2.8106 | 2.9151 | 4.5208 | 4.5635 | 5.6071 |
| (0.375, −0.375, −0.25) | 2.6343 | 2.8423 | 2.8910 | 4.5215 | 4.6088 | 5.5517 |
| (0.5, 0, 0) | 2.6467 | 2.7986 | 2.8792 | 4.5236 | 4.5603 | 5.6326 |
| (0.5, 0.5, 0.5) | 2.6043 | 2.8229 | 2.8584 | 4.5236 | 4.5687 | 5.6302 |
| (0.25, 0.25, 0.25) | 2.6995 | 2.8609 | 2.9570 | 4.5238 | 4.5735 | 5.5350 |
| (0.25, 0, −0.25) | 2.7100 | 2.8517 | 2.9733 | 4.5245 | 4.5692 | 5.5151 |
| (0.5, 0, 0.25) | 2.6468 | 2.8015 | 2.8942 | 4.5263 | 4.5617 | 5.6147 |
| (0.25, −0.25, 0.5) | 2.6914 | 2.7932 | 2.9683 | 4.5269 | 4.6035 | 5.5388 |
| (0.25, −0.25, −0.25) | 2.6901 | 2.7920 | 2.9714 | 4.5279 | 4.6046 | 5.5511 |
| (0.25, −0.25, 0.25) | 2.6909 | 2.7903 | 2.9688 | 4.5282 | 4.6073 | 5.5479 |
| (0.5, 0, 0.5) | 2.6470 | 2.8041 | 2.9085 | 4.5286 | 4.5638 | 5.5987 |
| (0.375, −0.125, 0) | 2.6569 | 2.7972 | 2.9115 | 4.5288 | 4.5767 | 5.6001 |
| (0.25, −0.25, 0) | 2.6895 | 2.7890 | 2.9719 | 4.5291 | 4.6085 | 5.5605 |
| (0.375, −0.125, −0.25) | 2.6591 | 2.8019 | 2.9145 | 4.5294 | 4.5770 | 5.5840 |
| (0.25, 0.375, 0) | 2.6907 | 2.8102 | 2.9434 | 4.5297 | 4.5822 | 5.5583 |
| (0.375, 0.5, 0.25) | 2.6330 | 2.8175 | 2.8871 | 4.5300 | 4.5731 | 5.5876 |
| (0.25, 0.375, −0.25) | 2.6897 | 2.8128 | 2.9544 | 4.5301 | 4.5875 | 5.5667 |
| (0.375, −0.125, 0.25) | 2.6566 | 2.7993 | 2.9216 | 4.5313 | 4.5766 | 5.5839 |
| (0.25, 0.375, 0.25) | 2.6901 | 2.8125 | 2.9474 | 4.5317 | 4.5831 | 5.5760 |
| (0.375, −0.125, 0.5) | 2.6588 | 2.8034 | 2.9247 | 4.5318 | 4.5771 | 5.5689 |
| (0.25, 0.375, 0.5) | 2.6892 | 2.8149 | 2.9583 | 4.5320 | 4.5885 | 5.5841 |
| (0.375, 0.5, 0) | 2.6338 | 2.8142 | 2.8904 | 4.5324 | 4.5720 | 5.5800 |
| (0.25, −0.375, 0.5) | 2.6837 | 2.8123 | 2.9563 | 4.5333 | 4.6015 | 5.5303 |
| (0.25, −0.375, 0.25) | 2.6841 | 2.8119 | 2.9557 | 4.5368 | 4.6040 | 5.5267 |
| (0.375, 0.5, 0.5) | 2.6327 | 2.8192 | 2.8891 | 4.5369 | 4.5738 | 5.6039 |
| (0.25, 0.5, 0.25) | 2.6827 | 2.8070 | 2.9506 | 4.5390 | 4.5902 | 5.5521 |
| (0.375, 0.5, −0.25) | 2.6335 | 2.8162 | 2.8922 | 4.5393 | 4.5726 | 5.5962 |
| (0.25, 0.5, 0.5) | 2.6814 | 2.8092 | 2.9549 | 4.5419 | 4.5920 | 5.5682 |
| (0.25, −0.375, −0.25) | 2.6815 | 2.8137 | 2.9623 | 4.5440 | 4.6009 | 5.5395 |
| (0.25, −0.375, 0) | 2.6819 | 2.8134 | 2.9617 | 4.5474 | 4.6037 | 5.5363 |
| (0.25, 0.5, 0) | 2.6835 | 2.8056 | 2.9513 | 4.5476 | 4.5898 | 5.5478 |
| (0.25, 0.5, −0.25) | 2.6822 | 2.8077 | 2.9557 | 4.5500 | 4.5921 | 5.5633 |

BoltzTraP2 returned 3.0461 eV for the valence band's top and 4.4626 eV for the conduction band's bottom. Their difference is a gap of 1.417 eV, against 0.893 eV in the run that relaxed the cell, which had rVV10 and other settings, and no Hubbard term. The gap is left as it is, with no hybrid's correction.

A series can swing between its points, so 40 further k-points beside the edges were calculated and kept out of the fit:

| k | V1 calculated | V1 fitted | C1 calculated | C1 fitted |
| --- | --- | --- | --- | --- |
| (0.004, −0.009, −0.011) | 3.0460 | 3.0460 | 4.5469 | 4.5469 |
| (−0.02, −0.007, 0.028) | 3.0456 | 3.0456 | 4.5472 | 4.5472 |
| (−0.012, 0.024, −0.071) | 3.0452 | 3.0452 | 4.5439 | 4.5442 |
| (−0.051, 0.044, 0.057) | 3.0408 | 3.0409 | 4.5397 | 4.5410 |
| (0.004, −0.009, 0.239) | 3.0456 | 3.0457 | 4.5401 | 4.5401 |
| (−0.02, −0.007, 0.278) | 3.0451 | 3.0451 | 4.5398 | 4.5400 |
| (−0.012, 0.024, 0.179) | 3.0449 | 3.0450 | 4.5434 | 4.5437 |
| (−0.051, 0.044, 0.307) | 3.0405 | 3.0407 | 4.5348 | 4.5363 |
| (0.004, −0.009, 0.489) | 3.0452 | 3.0452 | 4.5332 | 4.5333 |
| (−0.02, −0.007, −0.472) | 3.0448 | 3.0448 | 4.5336 | 4.5337 |
| (−0.012, 0.024, 0.429) | 3.0447 | 3.0448 | 4.5336 | 4.5340 |
| (−0.051, 0.044, −0.443) | 3.0412 | 3.0415 | 4.5258 | 4.5272 |
| (0.004, 0.116, 0.489) | 3.0425 | 3.0426 | 4.5189 | 4.5190 |
| (−0.02, 0.119, −0.472) | 3.0422 | 3.0422 | 4.5147 | 4.5148 |
| (−0.012, 0.149, 0.429) | 3.0423 | 3.0421 | 4.5129 | 4.5126 |
| (−0.051, 0.169, −0.443) | 3.0395 | 3.0393 | 4.5029 | 4.5026 |
| (0.004, 0.241, 0.489) | 3.0414 | 3.0413 | 4.5038 | 4.5039 |
| (−0.02, 0.244, −0.472) | 3.0405 | 3.0405 | 4.5021 | 4.5020 |
| (−0.012, 0.274, 0.429) | 3.0413 | 3.0414 | 4.5039 | 4.5032 |
| (−0.051, 0.294, −0.443) | 3.0345 | 3.0345 | 4.5062 | 4.5048 |
| (0.379, 0.116, 0.489) | 2.9299 | 2.9299 | 4.4767 | 4.4767 |
| (0.355, 0.119, −0.472) | 2.9383 | 2.9386 | 4.4772 | 4.4783 |
| (0.363, 0.149, 0.429) | 2.9376 | 2.9375 | 4.4724 | 4.4730 |
| (0.324, 0.169, −0.443) | 2.9516 | 2.9520 | 4.4779 | 4.4808 |
| (0.379, 0.241, 0.489) | 2.9240 | 2.9237 | 4.4722 | 4.4720 |
| (0.355, 0.244, −0.472) | 2.9319 | 2.9324 | 4.4773 | 4.4783 |
| (0.363, 0.274, 0.429) | 2.9208 | 2.9213 | 4.4866 | 4.4876 |
| (0.324, 0.294, −0.443) | 2.9339 | 2.9348 | 4.5023 | 4.5034 |
| (0.379, 0.241, −0.261) | 2.9255 | 2.9251 | 4.4706 | 4.4703 |
| (0.355, 0.244, −0.222) | 2.9320 | 2.9325 | 4.4770 | 4.4778 |
| (0.363, 0.274, −0.321) | 2.9253 | 2.9258 | 4.4804 | 4.4814 |
| (0.324, 0.294, −0.193) | 2.9300 | 2.9308 | 4.5003 | 4.5015 |
| (−0.496, 0.241, 0.489) | 2.8852 | 2.8860 | 4.4754 | 4.4754 |
| (0.48, 0.244, −0.472) | 2.8920 | 2.8905 | 4.4702 | 4.4698 |
| (0.488, 0.274, 0.429) | 2.8866 | 2.8846 | 4.4760 | 4.4754 |
| (0.449, 0.294, −0.443) | 2.8957 | 2.8928 | 4.4732 | 4.4722 |
| (−0.496, 0.241, −0.261) | 2.8843 | 2.8851 | 4.4772 | 4.4771 |
| (0.48, 0.244, −0.222) | 2.8916 | 2.8897 | 4.4733 | 4.4729 |
| (0.488, 0.274, −0.321) | 2.8887 | 2.8866 | 4.4721 | 4.4718 |
| (0.449, 0.294, −0.193) | 2.8966 | 2.8938 | 4.4742 | 4.4732 |

Over all the bands, weighted by how near each level is to its edge, the root mean square miss is 0.8 meV. The series overshoots the calculated edges by 10 meV at most.

#### Valleys and band edges

A valley is a minimum of a band's distance from the gap. Minima with a barrier of under 15 meV between them count as one valley, which is placed at a point of symmetry if it holds one, and its depth is that of its lowest point. These lie within 0.3 eV of their edge. Copies are those that symmetry makes, less any that are joined in that way, and more copies or bands hold more carriers at the same energy. Each band here holds one electron to a cell, since the two spins are counted apart.

| Carriers | k | Depth (eV) | Copies | Bands |
| --- | --- | --- | --- | --- |
| holes | (0, 0, 0) | 0.000 | 1 | 1 |
| holes | (0, 0, 0) | 0.113 | 1 | 1 |
| holes | (0, 0, 0.5) | 0.273 | 1 | 1 |
| electrons | (0.417, 0.208, −0.417) | 0.000 | 2 | 1 |
| electrons | (0.5, 0, 0) | 0.096 | 1 | 1 |
| electrons | (0, 0.5, 0.5) | 0.096 | 1 | 1 |

The highest valence band is 0.19 eV wide among the calculated points, and the lowest conduction band 0.08 eV.

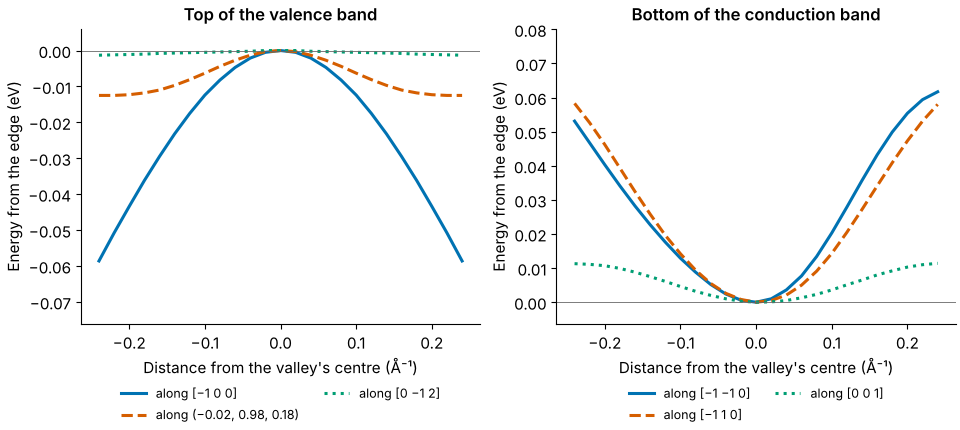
The interpolated bands of state S12 of LiCrGaCuCl6 near each edge, in r²SCAN+U, along the three principal axes of that side's conductivity. Thick lines are the band at the edge, and thin ones any of the next three that come into view. The two panels have their own scales.

The band at the holes' edge, in eV from that edge, through k = (0, 0, 0):

| Distance (Å⁻¹) | Along [−1 0 0] | Along (−0.02, 0.98, 0.18) | Along [0 −1 2] |
| --- | --- | --- | --- |
| −0.24 | −0.0586 | −0.0125 | −0.0013 |
| −0.22 | −0.0508 | −0.0125 | −0.0012 |
| −0.20 | −0.0434 | −0.0123 | −0.0011 |
| −0.18 | −0.0362 | −0.0118 | −0.0010 |
| −0.16 | −0.0295 | −0.0110 | −0.0008 |
| −0.14 | −0.0232 | −0.0097 | −0.0007 |
| −0.12 | −0.0175 | −0.0081 | −0.0006 |
| −0.10 | −0.0124 | −0.0063 | −0.0005 |
| −0.08 | −0.0082 | −0.0044 | −0.0004 |
| −0.06 | −0.0047 | −0.0027 | −0.0003 |
| −0.04 | −0.0021 | −0.0013 | −0.0002 |
| −0.02 | −0.0005 | −0.0003 | 0.0000 |
| 0.00 | 0.0000 | 0.0000 | 0.0000 |
| 0.02 | −0.0005 | −0.0003 | 0.0000 |
| 0.04 | −0.0021 | −0.0013 | −0.0002 |
| 0.06 | −0.0047 | −0.0027 | −0.0003 |
| 0.08 | −0.0082 | −0.0044 | −0.0004 |
| 0.10 | −0.0124 | −0.0063 | −0.0005 |
| 0.12 | −0.0175 | −0.0081 | −0.0006 |
| 0.14 | −0.0232 | −0.0097 | −0.0007 |
| 0.16 | −0.0295 | −0.0110 | −0.0008 |
| 0.18 | −0.0362 | −0.0118 | −0.0010 |
| 0.20 | −0.0434 | −0.0123 | −0.0011 |
| 0.22 | −0.0508 | −0.0125 | −0.0012 |
| 0.24 | −0.0586 | −0.0125 | −0.0013 |

Its rise is its mean move away from the gap at ±0.04 Å⁻¹, and a parabola has m/mₑ = 3.81 eV Å² × k² over that rise. These masses are the fitted series' at this one point, and the next section's average over all the warm carriers.

| Along | Rise (meV) | Mass (mₑ) |
| --- | --- | --- |
| [−1 0 0] | 2.10 | 2.9 |
| (−0.02, 0.98, 0.18) | 1.30 | 4.7 |
| [0 −1 2] | 0.20 | flat |

The band at the electrons' edge, in eV from that edge, through k = (0.417, 0.208, −0.417):

| Distance (Å⁻¹) | Along [−1 −1 0] | Along [−1 1 0] | Along [0 0 1] |
| --- | --- | --- | --- |
| −0.24 | 0.0531 | 0.0583 | 0.0113 |
| −0.22 | 0.0467 | 0.0526 | 0.0111 |
| −0.20 | 0.0403 | 0.0462 | 0.0107 |
| −0.18 | 0.0341 | 0.0393 | 0.0099 |
| −0.16 | 0.0282 | 0.0324 | 0.0088 |
| −0.14 | 0.0227 | 0.0258 | 0.0075 |
| −0.12 | 0.0176 | 0.0196 | 0.0061 |
| −0.10 | 0.0129 | 0.0142 | 0.0046 |
| −0.08 | 0.0088 | 0.0094 | 0.0032 |
| −0.06 | 0.0052 | 0.0055 | 0.0020 |
| −0.04 | 0.0024 | 0.0026 | 0.0010 |
| −0.02 | 0.0006 | 0.0008 | 0.0003 |
| 0.00 | 0.0000 | 0.0000 | 0.0000 |
| 0.02 | 0.0010 | 0.0005 | 0.0001 |
| 0.04 | 0.0036 | 0.0021 | 0.0005 |
| 0.06 | 0.0077 | 0.0050 | 0.0013 |
| 0.08 | 0.0134 | 0.0091 | 0.0023 |
| 0.10 | 0.0203 | 0.0143 | 0.0036 |
| 0.12 | 0.0279 | 0.0205 | 0.0051 |
| 0.14 | 0.0357 | 0.0272 | 0.0065 |
| 0.16 | 0.0432 | 0.0341 | 0.0080 |
| 0.18 | 0.0499 | 0.0409 | 0.0092 |
| 0.20 | 0.0554 | 0.0473 | 0.0103 |
| 0.22 | 0.0594 | 0.0531 | 0.0110 |
| 0.24 | 0.0617 | 0.0580 | 0.0114 |

Its rises and masses are found in the same way. A rise that is smaller than the fit's miss gives only a rough mass.

| Along | Rise (meV) | Mass (mₑ) |
| --- | --- | --- |
| [−1 −1 0] | 3.00 | 2.0 |
| [−1 1 0] | 2.35 | 2.6 |
| [0 0 1] | 0.75 | 8.1 |

#### Effective masses

The mass that counts for conduction averages over every valley and band that the carriers occupy. With one time τ between collisions, σ = ne²τ/m, so the calculated σ/τ and n give the tensor 1/m without any knowledge of τ.

For holes at 300 K, BoltzTraP2 returned these densities and conductivities, with σ/τ in 10¹⁶ S/(m s):

| Fermi level into the band (eV) | Holes per cm³ | xx | xy | xz | yy | yz | zz |
| --- | --- | --- | --- | --- | --- | --- | --- |
| −0.270 | 1.21×10¹⁶ | 0.0093 | 0.0002 | −0.0001 | 0.0005 | 0.0000 | 0.0003 |
| −0.250 | 2.62×10¹⁶ | 0.0202 | 0.0004 | −0.0002 | 0.0011 | 0.0001 | 0.0007 |
| −0.230 | 5.68×10¹⁶ | 0.0438 | 0.0010 | −0.0005 | 0.0023 | 0.0002 | 0.0014 |
| −0.210 | 1.23×10¹⁷ | 0.0950 | 0.0021 | −0.0011 | 0.0050 | 0.0003 | 0.0031 |
| −0.190 | 2.67×10¹⁷ | 0.2058 | 0.0045 | −0.0023 | 0.0108 | 0.0007 | 0.0067 |
| −0.170 | 5.78×10¹⁷ | 0.4460 | 0.0098 | −0.0050 | 0.0235 | 0.0016 | 0.0145 |
| −0.150 | 1.25×10¹⁸ | 0.9658 | 0.0213 | −0.0109 | 0.0508 | 0.0034 | 0.0315 |
| −0.130 | 2.71×10¹⁸ | 2.0894 | 0.0460 | −0.0236 | 0.1099 | 0.0073 | 0.0680 |
| −0.110 | 5.85×10¹⁸ | 4.5098 | 0.0988 | −0.0509 | 0.2370 | 0.0156 | 0.1465 |
| −0.090 | 1.26×10¹⁹ | 9.6867 | 0.2102 | −0.1090 | 0.5078 | 0.0333 | 0.3133 |
| −0.070 | 2.68×10¹⁹ | 20.5931 | 0.4381 | −0.2304 | 1.0743 | 0.0695 | 0.6599 |
| −0.050 | 5.60×10¹⁹ | 42.8652 | 0.8751 | −0.4741 | 2.2148 | 0.1398 | 1.3476 |

Between those rows, the 1.0×10¹⁷ holes per cm³ of a net doping of 10¹⁷ have this σ/τ, in the same unit:

```
    0.077133     0.001703    -0.000872
    0.001703     0.004062     0.000269
   -0.000872     0.000269     0.002515
```

Dividing by ne²/mₑ = 0.2818, also in that unit, gives 1/m in 1/mₑ:

```
    0.27372     0.00604    -0.00309
    0.00604     0.01442     0.00095
   -0.00309     0.00095     0.00893
```

Its principal masses are 3.7 along [1 0 0], over 30 along (−0.02, 0.98, 0.18) and over 30 along [0 −1 2]. The conductivity mass of grains side by side is their harmonic mean, 10.1 mₑ. The Fermi level lies 0.215 eV from the edge, inside the gap, where one parabolic band of free electrons would hold 6.04×10¹⁵ per cm³. The density-of-states mass is therefore (1.00×10¹⁷/6.04×10¹⁵)^(2/3) = 6.49 mₑ.

With four different tenths of the k-points left out of the fit, though never the two at the edges, the conductivity mass is 10.13, 10.13, 10.07 and 10.11. Its largest change, 0.032 mₑ, is taken as the error from the sampling.

For electrons at 300 K, BoltzTraP2 returned these densities and conductivities, with σ/τ in 10¹⁶ S/(m s):

| Fermi level into the band (eV) | Electrons per cm³ | xx | xy | xz | yy | yz | zz |
| --- | --- | --- | --- | --- | --- | --- | --- |
| −0.267 | 1.21×10¹⁶ | 0.0044 | 0.0002 | 0.0000 | 0.0042 | −0.0001 | 0.0003 |
| −0.247 | 2.63×10¹⁶ | 0.0095 | 0.0003 | 0.0000 | 0.0091 | −0.0003 | 0.0007 |
| −0.227 | 5.69×10¹⁶ | 0.0207 | 0.0007 | 0.0000 | 0.0197 | −0.0007 | 0.0016 |
| −0.207 | 1.23×10¹⁷ | 0.0449 | 0.0016 | 0.0000 | 0.0428 | −0.0015 | 0.0034 |
| −0.187 | 2.67×10¹⁷ | 0.0972 | 0.0034 | 0.0000 | 0.0927 | −0.0033 | 0.0074 |
| −0.167 | 5.79×10¹⁷ | 0.2106 | 0.0073 | 0.0001 | 0.2009 | −0.0071 | 0.0160 |
| −0.147 | 1.26×10¹⁸ | 0.4561 | 0.0159 | 0.0001 | 0.4351 | −0.0153 | 0.0346 |
| −0.127 | 2.72×10¹⁸ | 0.9864 | 0.0344 | 0.0003 | 0.9413 | −0.0330 | 0.0749 |
| −0.107 | 5.88×10¹⁸ | 2.1275 | 0.0745 | 0.0007 | 2.0315 | −0.0712 | 0.1615 |
| −0.087 | 1.27×10¹⁹ | 4.5628 | 0.1613 | 0.0015 | 4.3625 | −0.1526 | 0.3460 |
| −0.067 | 2.72×10¹⁹ | 9.6691 | 0.3484 | 0.0034 | 9.2695 | −0.3228 | 0.7318 |
| −0.047 | 5.76×10¹⁹ | 19.9946 | 0.7499 | 0.0081 | 19.2743 | −0.6654 | 1.5082 |

Between those rows, the 1.0×10¹⁷ electrons per cm³ of a net doping of 10¹⁷ have this σ/τ, in the same unit:

```
    0.036374     0.001264     0.000011
    0.001264     0.034696    -0.001219
    0.000011    -0.001219     0.002763
```

Dividing by ne²/mₑ = 0.2818, also in that unit, gives 1/m in 1/mₑ:

```
    0.12908     0.00449     0.00004
    0.00449     0.12313    -0.00432
    0.00004    -0.00432     0.00981
```

Its principal masses are 7.6 along [1 1 0], 8.3 along [−1 1 0] and over 30 along [0 0 1]. The conductivity mass of grains side by side is their harmonic mean, 11.4 mₑ. The Fermi level lies 0.212 eV from the edge, inside the gap, where one parabolic band of free electrons would hold 6.91×10¹⁵ per cm³. The density-of-states mass is therefore (1.00×10¹⁷/6.91×10¹⁵)^(2/3) = 5.94 mₑ.

With four different tenths of the k-points left out of the fit, though never the two at the edges, the conductivity mass is 11.49, 11.50, 11.52 and 11.37. Its largest change, 0.078 mₑ, is taken as the error from the sampling. BoltzTraP2's four fits and sums, for both carriers, took 21 s on 4 CPUs (AMD EPYC).

Hotter carriers reach further from the edge, where a band is no longer a parabola and other valleys begin:

| Carriers | T (K) | Lightest | Middle | Heaviest | Conductivity mass | Density-of-states mass |
| --- | --- | --- | --- | --- | --- | --- |
| holes | 300 | 3.65 | over 30 | over 30 | 10.1 | 6.49 |
| holes | 600 | 4.93 | over 30 | over 30 | 13.1 | 4.94 |
| holes | 900 | 6.87 | over 30 | over 30 | 17.3 | 4.35 |
| electrons | 300 | 7.60 | 8.27 | over 30 | 11.4 | 5.94 |
| electrons | 600 | 14.7 | 17.5 | over 30 | 23.2 | 5.83 |
| electrons | 900 | 21.2 | 26.6 | over 30 | over 30 | 5.19 |

#### The undoped crystal

A band holds carriers as N = 2(m kT/2πħ²)^(3/2) levels at its edge would, with m the density-of-states mass above. Heat then excites nᵢ = √(N_c N_v) exp(−E_g/2kT) of each kind. The gap is 1.417 eV, as these bands have it, and is kept at its value for atoms at rest.

| T (K) | N_c (per cm³) | N_v (per cm³) | E_g/2kT | nᵢ (per cm³) | Fermi level above the valence top (eV) |
| --- | --- | --- | --- | --- | --- |
| 300 | 3.63×10²⁰ | 4.15×10²⁰ | 27.40 | 4.91×10⁸ | 0.710 |
| 600 | 1.00×10²¹ | 7.80×10²⁰ | 13.70 | 9.93×10¹⁴ | 0.702 |
| 900 | 1.54×10²¹ | 1.18×10²¹ | 9.13 | 1.46×10¹⁷ | 0.698 |

#### Limits

A mass's error bar is its largest change when a tenth of the k-points is left out of the fit. That covers the sampling alone, and not the functional or the model. U − J is 1.3 eV on Cr d, as fixed by matching half of HSE06's gap in this compound. For S107: The moments were started parallel, as in the lowest of the calculated orders, and the cell ended with 8.0 μB. That state is kept at every temperature. That parts the two spins' edges by 268 meV for holes and 739 meV for electrons. For S12: The moments were started parallel, as in the lowest of the calculated orders, and the cell ended with 8.0 μB. That state is kept at every temperature. That parts the two spins' edges by 273 meV for holes and 747 meV for electrons. Once heat disorders the moments both spins would count alike, which can double a band's effective density of states and add up to (k/e) ln 2 to the size of its Seebeck coefficient. Any open shell's filling is the one in which the run settled, and wasn't compared with others. No Boltzmann mobility is given. Moments that heat has disordered would scatter the carriers and change their bands, which this calculation leaves out. Whether the crystal can be doped is a question for its defects.

## Thermoelectric transport

The bands are VASP's, in r²SCAN, with a Hubbard U where the polymorph has one.

### Thermoelectric transport in LiCrGaCuCl6 (S12)

State S107 stands for the polymorph. Values are also given for S12, which has no share of its own. The bands, and any rates of scattering, are those of the calculation of the carriers.

### Ordering S107

#### From the bands alone

The Seebeck coefficient S is the mean entropy that a carrier takes with it, over its charge. It depends on how the time between collisions changes with energy, and not on its size, so with few carriers, all of one kind, the bands nearly settle it. Rigid bands are filled to each doping. Two simple models show how much it hangs on the scattering: one time for all carriers, and a rate in proportion to the density of states, as sound waves give. σ/τ is the conductivity for each second of that one time. A mean S is tr(σS)/tr σ, in which each direction counts by its conductivity, so off-diagonal terms can put it outside the three entries shown. The second model's rate can turn the sign of S, which is that model's doing and no prediction. Where heat excites about as many carriers as the doping gives, electrons and holes cancel in S, which then hangs on the gap and on the ratio of their times.

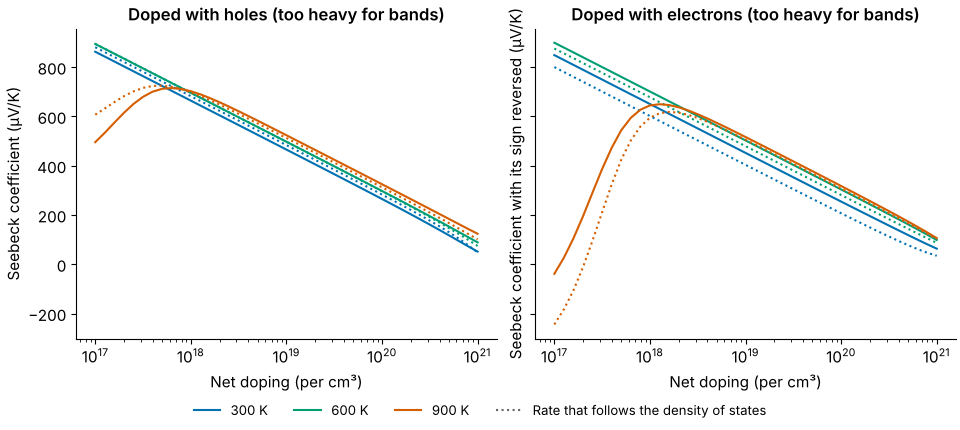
The Seebeck coefficient of state S107 of LiCrGaCuCl6 (S12) from its bands alone, for grains side by side. Solid lines give every carrier the same time between collisions, and dotted ones a rate of scattering in proportion to the density of states. Where the carriers are too heavy for bands, the values are only formal.

With holes, which are too heavy for band transport, so that these are formal values, BoltzTraP2's sums give the following, with S in μV/K:

| T (K) | Net doping per cm³ | Fermi level into the band (eV) | S xx | S yy | S zz | Mean S | Mean S in the second model | σ/τ (S/(m s)) |
| --- | --- | --- | --- | --- | --- | --- | --- | --- |
| 300 | 10¹⁷ | −0.216 | +864 | +896 | +818 | +862 | +880 | 2.79×10¹⁴ |
| 300 | 3×10¹⁷ | −0.188 | +769 | +801 | +723 | +768 | +786 | 8.37×10¹⁴ |
| 300 | 10¹⁸ | −0.157 | +665 | +698 | +619 | +664 | +682 | 2.79×10¹⁵ |
| 300 | 3×10¹⁸ | −0.128 | +571 | +603 | +524 | +569 | +587 | 8.37×10¹⁵ |
| 300 | 10¹⁹ | −0.097 | +467 | +500 | +421 | +465 | +483 | 2.79×10¹⁶ |
| 300 | 3×10¹⁹ | −0.068 | +371 | +407 | +325 | +370 | +388 | 8.33×10¹⁶ |
| 300 | 10²⁰ | −0.035 | +265 | +309 | +220 | +265 | +283 | 2.75×10¹⁷ |
| 300 | 3×10²⁰ | +0.001 | +165 | +235 | +123 | +166 | +182 | 7.94×10¹⁷ |
| 300 | 10²¹ | +0.067 | +40 | +200 | +40 | +51 | +48 | 2.19×10¹⁸ |
| 600 | 10¹⁷ | −0.464 | +884 | +1001 | +866 | +894 | +894 | 2.17×10¹⁴ |
| 600 | 3×10¹⁷ | −0.408 | +790 | +907 | +771 | +799 | +799 | 6.50×10¹⁴ |
| 600 | 10¹⁸ | −0.345 | +686 | +803 | +668 | +696 | +696 | 2.17×10¹⁵ |
| 600 | 3×10¹⁸ | −0.288 | +591 | +708 | +573 | +601 | +601 | 6.49×10¹⁵ |
| 600 | 10¹⁹ | −0.226 | +487 | +605 | +469 | +497 | +497 | 2.16×10¹⁶ |
| 600 | 3×10¹⁹ | −0.168 | +392 | +510 | +374 | +402 | +402 | 6.46×10¹⁶ |
| 600 | 10²⁰ | −0.104 | +287 | +406 | +270 | +297 | +296 | 2.12×10¹⁷ |
| 600 | 3×10²⁰ | −0.039 | +188 | +310 | +175 | +200 | +196 | 6.09×10¹⁷ |
| 600 | 10²¹ | +0.052 | +69 | +191 | +71 | +89 | +74 | 1.67×10¹⁸ |
| 900 | 10¹⁷ | −0.673 | +614 | +76 | +339 | +495 | +607 | 4.23×10¹⁴ |
| 900 | 3×10¹⁷ | −0.629 | +716 | +480 | +586 | +674 | +713 | 6.40×10¹⁴ |
| 900 | 10¹⁸ | −0.548 | +698 | +734 | +668 | +702 | +698 | 1.69×10¹⁵ |
| 900 | 3×10¹⁸ | −0.465 | +614 | +697 | +599 | +625 | +614 | 4.94×10¹⁵ |
| 900 | 10¹⁹ | −0.371 | +512 | +600 | +498 | +523 | +512 | 1.64×10¹⁶ |
| 900 | 3×10¹⁹ | −0.285 | +417 | +506 | +404 | +429 | +417 | 4.89×10¹⁶ |
| 900 | 10²⁰ | −0.190 | +312 | +401 | +300 | +325 | +312 | 1.61×10¹⁷ |
| 900 | 3×10²⁰ | −0.098 | +216 | +303 | +204 | +229 | +214 | 4.60×10¹⁷ |
| 900 | 10²¹ | +0.020 | +109 | +185 | +98 | +124 | +101 | 1.29×10¹⁸ |

With four different tenths of the k-points left out of the fit, the mean S at 300 K and 10¹⁹ holes per cm³ is +465.6, +465.4, +464.7 and +465.4.

With electrons, which are too heavy for band transport, so that these are formal values, BoltzTraP2's sums give the following, with S in μV/K:

| T (K) | Net doping per cm³ | Fermi level into the band (eV) | S xx | S yy | S zz | Mean S | Mean S in the second model | σ/τ (S/(m s)) |
| --- | --- | --- | --- | --- | --- | --- | --- | --- |
| 300 | 10¹⁷ | −0.212 | −844 | −854 | −838 | −849 | −800 | 2.48×10¹⁴ |
| 300 | 3×10¹⁷ | −0.183 | −749 | −760 | −743 | −754 | −705 | 7.44×10¹⁴ |
| 300 | 10¹⁸ | −0.152 | −645 | −656 | −639 | −650 | −601 | 2.48×10¹⁵ |
| 300 | 3×10¹⁸ | −0.124 | −551 | −561 | −545 | −555 | −507 | 7.43×10¹⁵ |
| 300 | 10¹⁹ | −0.093 | −447 | −458 | −441 | −452 | −403 | 2.46×10¹⁶ |
| 300 | 3×10¹⁹ | −0.064 | −353 | −363 | −347 | −357 | −309 | 7.28×10¹⁶ |
| 300 | 10²⁰ | −0.031 | −250 | −260 | −246 | −254 | −207 | 2.31×10¹⁷ |
| 300 | 3×10²⁰ | +0.001 | −157 | −165 | −155 | −161 | −117 | 6.03×10¹⁷ |
| 300 | 10²¹ | +0.045 | −65 | −61 | −48 | −63 | −35 | 1.31×10¹⁸ |
| 600 | 10¹⁷ | −0.476 | −901 | −897 | −882 | −899 | −875 | 1.22×10¹⁴ |
| 600 | 3×10¹⁷ | −0.419 | −807 | −803 | −788 | −805 | −781 | 3.67×10¹⁴ |
| 600 | 10¹⁸ | −0.357 | −703 | −699 | −684 | −701 | −677 | 1.22×10¹⁵ |
| 600 | 3×10¹⁸ | −0.300 | −609 | −604 | −590 | −606 | −583 | 3.67×10¹⁵ |
| 600 | 10¹⁹ | −0.238 | −505 | −500 | −486 | −502 | −479 | 1.22×10¹⁶ |
| 600 | 3×10¹⁹ | −0.181 | −410 | −405 | −391 | −408 | −385 | 3.63×10¹⁶ |
| 600 | 10²⁰ | −0.117 | −306 | −301 | −286 | −303 | −281 | 1.18×10¹⁷ |
| 600 | 3×10²⁰ | −0.056 | −211 | −204 | −189 | −208 | −187 | 3.29×10¹⁷ |
| 600 | 10²¹ | +0.021 | −105 | −92 | −72 | −98 | −87 | 8.55×10¹⁷ |
| 900 | 10¹⁷ | −0.692 | +259 | −421 | −148 | +39 | +244 | 3.42×10¹⁴ |
| 900 | 3×10¹⁷ | −0.648 | −174 | −635 | −480 | −365 | −185 | 3.95×10¹⁴ |
| 900 | 10¹⁸ | −0.567 | −603 | −688 | −652 | −644 | −595 | 8.79×10¹⁴ |
| 900 | 3×10¹⁸ | −0.483 | −610 | −614 | −598 | −612 | −597 | 2.50×10¹⁵ |
| 900 | 10¹⁹ | −0.390 | −519 | −513 | −500 | −516 | −505 | 8.25×10¹⁵ |
| 900 | 3×10¹⁹ | −0.304 | −426 | −418 | −405 | −422 | −411 | 2.46×10¹⁶ |
| 900 | 10²⁰ | −0.209 | −321 | −314 | −300 | −317 | −307 | 8.04×10¹⁶ |
| 900 | 3×10²⁰ | −0.120 | −225 | −216 | −202 | −220 | −212 | 2.28×10¹⁷ |
| 900 | 10²¹ | −0.008 | −112 | −100 | −84 | −106 | −103 | 6.20×10¹⁷ |

With four different tenths of the k-points left out of the fit, the mean S at 300 K and 10¹⁹ electrons per cm³ is −450.1, −451.7, −451.4 and −450.7.

### Ordering S12

#### From the bands alone

The Seebeck coefficient S is the mean entropy that a carrier takes with it, over its charge. It depends on how the time between collisions changes with energy, and not on its size, so with few carriers, all of one kind, the bands nearly settle it. Rigid bands are filled to each doping. Two simple models show how much it hangs on the scattering: one time for all carriers, and a rate in proportion to the density of states, as sound waves give. σ/τ is the conductivity for each second of that one time. A mean S is tr(σS)/tr σ, in which each direction counts by its conductivity, so off-diagonal terms can put it outside the three entries shown. The second model's rate can turn the sign of S, which is that model's doing and no prediction. Where heat excites about as many carriers as the doping gives, electrons and holes cancel in S, which then hangs on the gap and on the ratio of their times.

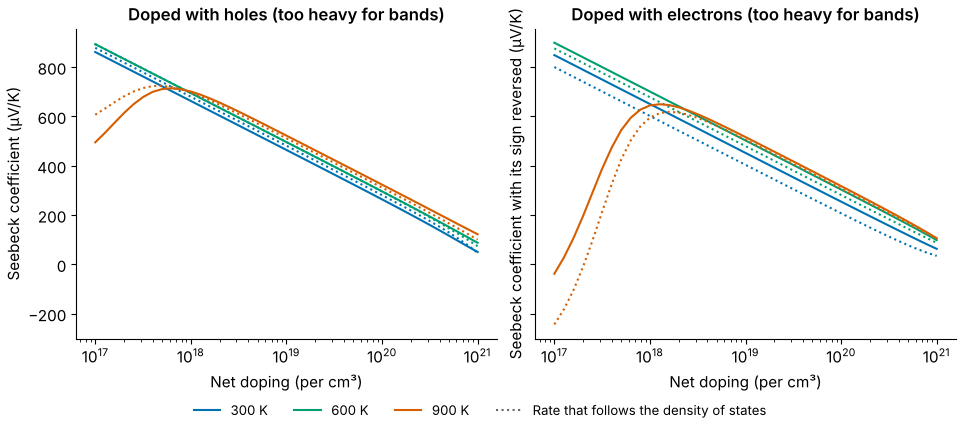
The Seebeck coefficient of state S12 of LiCrGaCuCl6 from its bands alone, for grains side by side. Solid lines give every carrier the same time between collisions, and dotted ones a rate of scattering in proportion to the density of states. Where the carriers are too heavy for bands, the values are only formal.

With holes, which are too heavy for band transport, so that these are formal values, BoltzTraP2's sums give the following, with S in μV/K:

| T (K) | Net doping per cm³ | Fermi level into the band (eV) | S xx | S yy | S zz | Mean S | Mean S in the second model | σ/τ (S/(m s)) |
| --- | --- | --- | --- | --- | --- | --- | --- | --- |
| 300 | 10¹⁷ | −0.215 | +863 | +884 | +819 | +861 | +879 | 2.79×10¹⁴ |
| 300 | 3×10¹⁷ | −0.187 | +768 | +789 | +724 | +767 | +784 | 8.37×10¹⁴ |
| 300 | 10¹⁸ | −0.156 | +664 | +686 | +620 | +663 | +680 | 2.79×10¹⁵ |
| 300 | 3×10¹⁸ | −0.127 | +570 | +591 | +526 | +568 | +585 | 8.37×10¹⁵ |
| 300 | 10¹⁹ | −0.096 | +466 | +488 | +422 | +464 | +481 | 2.79×10¹⁶ |
| 300 | 3×10¹⁹ | −0.067 | +370 | +395 | +327 | +369 | +386 | 8.33×10¹⁶ |
| 300 | 10²⁰ | −0.034 | +265 | +297 | +221 | +264 | +281 | 2.74×10¹⁷ |
| 300 | 3×10²⁰ | +0.002 | +164 | +223 | +124 | +165 | +181 | 7.92×10¹⁷ |
| 300 | 10²¹ | +0.068 | +39 | +197 | +39 | +51 | +48 | 2.17×10¹⁸ |
| 600 | 10¹⁷ | −0.463 | +883 | +997 | +866 | +893 | +893 | 2.15×10¹⁴ |
| 600 | 3×10¹⁷ | −0.407 | +789 | +903 | +771 | +799 | +799 | 6.45×10¹⁴ |
| 600 | 10¹⁸ | −0.344 | +685 | +799 | +667 | +695 | +695 | 2.15×10¹⁵ |
| 600 | 3×10¹⁸ | −0.287 | +590 | +705 | +573 | +600 | +600 | 6.45×10¹⁵ |
| 600 | 10¹⁹ | −0.225 | +486 | +601 | +469 | +496 | +497 | 2.15×10¹⁶ |
| 600 | 3×10¹⁹ | −0.167 | +391 | +506 | +374 | +401 | +401 | 6.41×10¹⁶ |
| 600 | 10²⁰ | −0.103 | +286 | +403 | +270 | +296 | +296 | 2.11×10¹⁷ |
| 600 | 3×10²⁰ | −0.038 | +187 | +308 | +174 | +199 | +196 | 6.04×10¹⁷ |
| 600 | 10²¹ | +0.053 | +68 | +192 | +69 | +88 | +74 | 1.65×10¹⁸ |
| 900 | 10¹⁷ | −0.672 | +613 | +83 | +342 | +495 | +607 | 4.19×10¹⁴ |
| 900 | 3×10¹⁷ | −0.628 | +714 | +484 | +587 | +673 | +713 | 6.34×10¹⁴ |
| 900 | 10¹⁸ | −0.547 | +696 | +735 | +667 | +701 | +697 | 1.68×10¹⁵ |
| 900 | 3×10¹⁸ | −0.463 | +613 | +696 | +598 | +624 | +614 | 4.90×10¹⁵ |
| 900 | 10¹⁹ | −0.370 | +510 | +599 | +497 | +523 | +512 | 1.63×10¹⁶ |
| 900 | 3×10¹⁹ | −0.284 | +416 | +505 | +403 | +428 | +417 | 4.85×10¹⁶ |
| 900 | 10²⁰ | −0.188 | +311 | +400 | +299 | +324 | +312 | 1.59×10¹⁷ |
| 900 | 3×10²⁰ | −0.096 | +214 | +302 | +203 | +228 | +214 | 4.56×10¹⁷ |
| 900 | 10²¹ | +0.021 | +107 | +185 | +96 | +123 | +101 | 1.27×10¹⁸ |

With four different tenths of the k-points left out of the fit, the mean S at 300 K and 10¹⁹ holes per cm³ is +464.6, +464.5, +463.9 and +464.5.

With electrons, which are too heavy for band transport, so that these are formal values, BoltzTraP2's sums give the following, with S in μV/K:

| T (K) | Net doping per cm³ | Fermi level into the band (eV) | S xx | S yy | S zz | Mean S | Mean S in the second model | σ/τ (S/(m s)) |
| --- | --- | --- | --- | --- | --- | --- | --- | --- |
| 300 | 10¹⁷ | −0.212 | −844 | −855 | −838 | −849 | −801 | 2.46×10¹⁴ |
| 300 | 3×10¹⁷ | −0.184 | −749 | −760 | −744 | −754 | −706 | 7.38×10¹⁴ |
| 300 | 10¹⁸ | −0.152 | −645 | −657 | −640 | −651 | −602 | 2.46×10¹⁵ |
| 300 | 3×10¹⁸ | −0.124 | −551 | −562 | −545 | −556 | −507 | 7.37×10¹⁵ |
| 300 | 10¹⁹ | −0.093 | −447 | −458 | −442 | −452 | −404 | 2.44×10¹⁶ |
| 300 | 3×10¹⁹ | −0.064 | −353 | −364 | −348 | −358 | −310 | 7.22×10¹⁶ |
| 300 | 10²⁰ | −0.031 | −250 | −260 | −246 | −255 | −208 | 2.29×10¹⁷ |
| 300 | 3×10²⁰ | +0.001 | −158 | −166 | −155 | −162 | −117 | 5.99×10¹⁷ |
| 300 | 10²¹ | +0.045 | −65 | −61 | −48 | −63 | −35 | 1.30×10¹⁸ |
| 600 | 10¹⁷ | −0.476 | −901 | −897 | −883 | −899 | −876 | 1.21×10¹⁴ |
| 600 | 3×10¹⁷ | −0.419 | −807 | −803 | −788 | −805 | −782 | 3.64×10¹⁴ |
| 600 | 10¹⁸ | −0.357 | −703 | −699 | −684 | −701 | −678 | 1.21×10¹⁵ |
| 600 | 3×10¹⁸ | −0.300 | −609 | −604 | −590 | −606 | −584 | 3.64×10¹⁵ |
| 600 | 10¹⁹ | −0.238 | −505 | −501 | −486 | −503 | −480 | 1.21×10¹⁶ |
| 600 | 3×10¹⁹ | −0.181 | −410 | −406 | −391 | −408 | −385 | 3.60×10¹⁶ |
| 600 | 10²⁰ | −0.117 | −306 | −301 | −286 | −304 | −282 | 1.17×10¹⁷ |
| 600 | 3×10²⁰ | −0.057 | −211 | −204 | −189 | −208 | −188 | 3.26×10¹⁷ |
| 600 | 10²¹ | +0.020 | −105 | −92 | −73 | −99 | −87 | 8.49×10¹⁷ |
| 900 | 10¹⁷ | −0.692 | +256 | −417 | −147 | +38 | +243 | 3.38×10¹⁴ |
| 900 | 3×10¹⁷ | −0.649 | −177 | −633 | −480 | −367 | −187 | 3.92×10¹⁴ |
| 900 | 10¹⁸ | −0.568 | −604 | −688 | −652 | −645 | −595 | 8.71×10¹⁴ |
| 900 | 3×10¹⁸ | −0.484 | −611 | −615 | −599 | −613 | −597 | 2.48×10¹⁵ |
| 900 | 10¹⁹ | −0.390 | −520 | −513 | −500 | −517 | −506 | 8.18×10¹⁵ |
| 900 | 3×10¹⁹ | −0.305 | −426 | −419 | −405 | −422 | −412 | 2.44×10¹⁶ |
| 900 | 10²⁰ | −0.210 | −322 | −314 | −300 | −318 | −308 | 7.97×10¹⁶ |
| 900 | 3×10²⁰ | −0.120 | −225 | −216 | −202 | −221 | −212 | 2.26×10¹⁷ |
| 900 | 10²¹ | −0.009 | −112 | −101 | −84 | −106 | −103 | 6.15×10¹⁷ |

With four different tenths of the k-points left out of the fit, the mean S at 300 K and 10¹⁹ electrons per cm³ is −450.4, −452.1, −451.8 and −451.1.

#### Limits

The error bar on a Seebeck coefficient from the bands alone is its largest change when a tenth of the k-points is left out of the fit. That covers the sampling alone, and not the functional or the model. U − J is 1.3 eV on Cr d, as fixed by matching half of HSE06's gap in this compound. For S107: The moments were started parallel, as in the lowest of the calculated orders, and the cell ended with 8.0 μB. That state is kept at every temperature. That parts the two spins' edges by 268 meV for holes and 739 meV for electrons. For S12: The moments were started parallel, as in the lowest of the calculated orders, and the cell ended with 8.0 μB. That state is kept at every temperature. That parts the two spins' edges by 273 meV for holes and 747 meV for electrons. Once heat disorders the moments both spins would count alike, which can double a band's effective density of states and add up to (k/e) ln 2 to the size of its Seebeck coefficient. Any open shell's filling is the one in which the run settled, and wasn't compared with others. No power factor is given. Moments that heat has disordered would scatter the carriers and change their bands, which this calculation leaves out. The holes are so heavy that they may hop, and the Seebeck coefficient of a band then doesn't apply. The electrons are so heavy that they may hop, and the Seebeck coefficient of a band then doesn't apply. The bands are taken as rigid, and as they are at 0 K. Whether the crystal can be doped so far, or survives these temperatures, isn't decided here.
